# Simulated properties of Mg5Zn8Sn5O4F28, polymorph S6

The nominal charges in Mg5Zn8Sn5O4F28 are Mg +2, Zn +2, Sn +2, O -2 and F -1. A structure search gave the polymorphs and their orderings their names. “The learned potential” is the interatomic potential of that search. Our DFT code, like VASP, is a plane-wave DFT code. These logs supplement a report on the compound, whose other calculations supply the inputs that aren't derived here.

S6, an ordered state, as relaxed in r²SCAN+rVV10 with no U, in fractional coordinates:
P1; a 6.470, b 10.058, c 10.397, α 70.3, β 89.9, γ 84.8
Mg 0.938 0.015 0.316
Mg 0.894 0.340 0.047
Mg 0.667 0.654 0.763
Mg 0.447 0.996 0.169
Mg 0.946 0.006 0.012
Zn 0.414 0.326 0.211
Zn 0.407 0.330 0.884
Zn 0.675 0.671 0.119
Zn 0.431 0.966 0.480
Zn 0.448 0.961 0.881
Zn 0.896 0.361 0.734
Zn 0.879 0.389 0.332
Zn 0.609 0.637 0.437
Sn 0.848 0.026 0.657
Sn 0.231 0.625 0.949
Sn 0.327 0.319 0.565
Sn 0.092 0.682 0.281
Sn 0.201 0.611 0.645
O 0.798 0.597 0.310
O 0.415 0.541 0.824
O 0.365 0.539 0.501
O 0.189 0.376 0.730
F 0.860 0.501 0.113
F 0.863 0.493 0.866
F 0.606 0.324 0.359
F 0.198 0.378 0.042
F 0.398 0.120 0.278
F 0.404 0.121 0.974
F 0.745 0.020 0.161
F 0.933 0.221 0.241
F 0.853 0.807 0.725
F 0.442 0.543 0.125
F 0.597 0.313 0.056
F 0.151 0.969 0.881
F 0.474 0.844 0.090
F 0.475 0.770 0.612
F 0.942 0.211 0.944
F 0.557 0.741 0.906
F 0.186 0.390 0.316
F 0.761 0.570 0.618
F 0.738 0.004 0.876
F 0.723 0.013 0.456
F 0.505 0.003 0.675
F 0.622 0.300 0.744
F 0.911 0.802 0.085
F 0.940 0.808 0.382
F 0.956 0.343 0.534
F 0.481 0.842 0.350
F 0.133 0.996 0.470
F 0.138 0.985 0.172
Mg has 6 O/F at 1.94–2.06 Å; Zn has 4 or 6 O/F at 1.91–2.27 Å (uncounted ones from 2.20); Sn has 3 or 4 O/F at 2.07–2.41 Å (uncounted ones from 2.44).
By those neighbours, the Mg polyhedra share corners and edges with one another and form chains; the Zn polyhedra share corners and edges with one another and form a three-dimensional network; the Sn polyhedra share corners and edges with one another and form isolated groups. All the bonds between cations and anions together form a three-dimensional network.

A calculation below may use another cell or other axes, or relax the structure again.

## Charges and bonding of Mg5Zn8Sn5O4F28 in polymorph S6

It is one ordered structure, in space group P1.

Bader's analysis divides space at the surfaces across which the electron density has no gradient, so that each nucleus has a basin. The basins were found in the density of all electrons, rebuilt from the projector-augmented waves, with the weights of Yu and Trinkle in critic2. The smooth valence density was then added up in them, since a grid can't resolve the cusps at the nuclei.

The cell has 50 atoms, and these vectors in Å, which fix the axes x, y and z and all fractional coordinates: a₁ = (6.4696, -0.0146, -0.0036); a₂ = (0.9334, 10.0145, -0.0008); a₃ = (0.0317, 3.5117, 9.7855). The density is that of r²SCAN+rVV10 in VASP at 600 eV, on a 3×2×2 mesh of k-points, and is tabulated on a grid of 108×180×180 points.

```
       N       E                     dE             d eps       ncg     rms          rms(c)
DAV:   1    -0.448151045862E+03   -0.44815E+03   -0.90822E+00  7696   0.288E+01    0.275E+00
DAV:   2    -0.448055249057E+03    0.95797E-01   -0.73384E-01  6032   0.162E+01    0.146E+00
DAV:   3    -0.448050711900E+03    0.45372E-02   -0.39888E-01  5808   0.126E+01    0.706E-01
DAV:   4    -0.448058903340E+03   -0.81914E-02   -0.14297E-01  5808   0.800E+00    0.521E-01
DAV:   5    -0.448084847315E+03   -0.25944E-01   -0.27246E-01  7760   0.352E+00    0.482E-01
DAV:   6    -0.448085644948E+03   -0.79763E-03   -0.28369E-02  7704   0.190E+00    0.253E-01
DAV:   7    -0.448085266493E+03    0.37846E-03   -0.69616E-03  7640   0.106E+00    0.707E-02
DAV:   8    -0.448085368359E+03   -0.10187E-03   -0.13459E-03  6688   0.469E-01    0.555E-02
DAV:   9    -0.448085261252E+03    0.10711E-03   -0.97248E-04  6536   0.296E-01    0.146E-02
DAV:  10    -0.448085177740E+03    0.83512E-04   -0.12935E-04  4744   0.183E-01    0.100E-02
DAV:  11    -0.448085150199E+03    0.27541E-04   -0.34839E-05  3312   0.990E-02    0.708E-03
DAV:  12    -0.448085126870E+03    0.23328E-04   -0.17842E-05  2928   0.801E-02    0.312E-03
DAV:  13    -0.448085121640E+03    0.52304E-05   -0.10893E-05  2840   0.498E-02
   1 F= -.44808512E+03 E0= -.44808512E+03  d E =-.761899E-32
```

This is critic2's table, with the atoms in order of atomic number. Volumes are in bohr³, each of 0.14818 Å³. The last column has the valence electrons in each basin, and the columns cp, ncp and mult, which label the sites, aren't used. Nor are Pop and Lap, the sums of the whole density and its Laplacian, which the cusps spoil.

```
* Integrated atomic properties
# Integrable properties 1 to 4
# Id   cp   ncp   Name  Z   mult     Volume            Pop             Lap          electrons
  1    1    1      O    8   --   8.67448638E+01  9.27244258E+00  1.80873888E+00  7.26392775E+00
  2    2    2      O    8   --   8.68231007E+01  9.33855442E+00  4.22897449E-01  7.33496855E+00
  3    3    3      O    8   --   9.63481720E+01  9.29488425E+00  2.56353953E-01  7.29803908E+00
  4    4    4      O    8   --   8.65470000E+01  9.26660350E+00 -1.69807095E+00  7.28559657E+00
  5    5    5      F    9   --   8.34488898E+01  9.85069325E+00 -9.70282231E-01  7.81552809E+00
  6    6    6      F    9   --   8.80682389E+01  9.90713138E+00 -2.79043392E+00  7.85186690E+00
  7    7    7      F    9   --   9.33808495E+01  9.73699206E+00 -7.11983602E-01  7.77293665E+00
  8    8    8      F    9   --   8.30274871E+01  9.78932594E+00 -1.50253381E-01  7.81317390E+00
  9    9    9      F    9   --   8.93762767E+01  9.84279781E+00  5.48075226E-01  7.79691731E+00
  10   10   10     F    9   --   9.02647446E+01  9.78334585E+00 -7.50169466E-02  7.80000125E+00
  11   11   11     F    9   --   9.16959471E+01  9.86245672E+00  3.23452489E-01  7.86400504E+00
  12   12   12     F    9   --   9.52379050E+01  9.86463465E+00  2.24952895E-01  7.84115817E+00
  13   13   13     F    9   --   1.01386741E+02  9.82592296E+00 -1.77194592E-01  7.81759710E+00
  14   14   14     F    9   --   8.20550363E+01  9.76593675E+00  1.00086230E-01  7.77997735E+00
  15   15   15     F    9   --   8.51453424E+01  9.78422208E+00 -5.18028607E-02  7.80130461E+00
  16   16   16     F    9   --   1.05106047E+02  9.78846672E+00 -2.20867658E-01  7.81114704E+00
  17   17   17     F    9   --   8.52004984E+01  9.87467288E+00 -1.15813629E-01  7.80514961E+00
  18   18   18     F    9   --   8.77905722E+01  9.81902689E+00 -1.61612072E-01  7.81978777E+00
  19   19   19     F    9   --   9.45544491E+01  9.91011097E+00  5.56164554E-01  7.84188404E+00
  20   20   20     F    9   --   8.74986148E+01  9.83863408E+00 -2.04021646E-01  7.82056536E+00
  21   21   21     F    9   --   8.57326338E+01  9.85297339E+00  1.87569951E+00  7.78802961E+00
  22   22   22     F    9   --   8.65714071E+01  9.81766149E+00  1.00957544E+00  7.81200734E+00
  23   23   23     F    9   --   8.47635464E+01  9.77865360E+00 -1.61087635E-01  7.79903230E+00
  24   24   24     F    9   --   8.89673216E+01  9.83231895E+00  2.13617359E-01  7.79732445E+00
  25   25   25     F    9   --   9.27080504E+01  9.75225741E+00  4.12955922E-01  7.79647406E+00
  26   26   26     F    9   --   9.14736310E+01  9.86905870E+00 -2.46796118E-01  7.78082184E+00
  27   27   27     F    9   --   8.73118736E+01  9.79593616E+00 -5.66740156E-01  7.81882843E+00
  28   28   28     F    9   --   9.45446798E+01  9.78942041E+00  1.01165087E+00  7.81451088E+00
  29   29   29     F    9   --   9.51037666E+01  9.85174889E+00 -4.85851651E-02  7.81097526E+00
  30   30   30     F    9   --   8.92846980E+01  9.85724636E+00  3.95573919E-01  7.80984479E+00
  31   31   31     F    9   --   1.04152976E+02  9.79251252E+00  6.40471438E-02  7.80974410E+00
  32   32   32     F    9   --   9.14991608E+01  9.94226106E+00  2.00923330E-01  7.86887598E+00
  33   33   33     Mg   12  --   3.16202897E+01  1.02021557E+01 -6.41831374E-01  2.76099032E-01
  34   34   34     Mg   12  --   3.04737634E+01  1.00895336E+01  5.46392297E-01  2.84961687E-01
  35   35   35     Mg   12  --   3.15179622E+01  1.03681132E+01  5.32757183E-01  2.84702539E-01
  36   36   36     Mg   12  --   3.06613614E+01  1.01263886E+01 -2.01400116E-01  2.81826095E-01
  37   37   37     Mg   12  --   3.13101244E+01  1.02796141E+01 -3.46151403E-02  2.78545703E-01
  38   38   38     Zn   30  --   5.89675846E+01  2.82448187E+01 -1.43165602E-01  1.04907926E+01
  39   39   39     Zn   30  --   6.16170193E+01  2.82592823E+01 -7.22433133E-02  1.05542507E+01
  40   40   40     Zn   30  --   6.15057012E+01  2.82940078E+01  5.04064108E-02  1.05297040E+01
  41   41   41     Zn   30  --   6.36823580E+01  2.74403817E+01 -1.08950328E+00  1.04967821E+01
  42   42   42     Zn   30  --   6.34203225E+01  2.73734747E+01  2.03209722E-01  1.05032923E+01
  43   43   43     Zn   30  --   6.48675782E+01  3.03526731E+01  9.24283467E+00  1.05605559E+01
  44   44   44     Zn   30  --   6.18355949E+01  3.24396368E+01 -5.70646330E+00  1.05381177E+01
  45   45   45     Zn   30  --   7.24831824E+01  2.76809503E+01  2.61523877E-02  1.06152114E+01
  46   46   46     Sn   50  --   1.48662109E+02  4.68100003E+01 -2.55596752E+00  1.23687743E+01
  47   47   47     Sn   50  --   1.46655764E+02  4.74691255E+01  4.48340785E-01  1.24889894E+01
  48   48   48     Sn   50  --   1.50829839E+02  4.68115927E+01 -3.43628664E-01  1.24866100E+01
  49   49   49     Sn   50  --   1.38143801E+02  4.70400741E+01 -8.47196986E-01  1.24670035E+01
  50   50   50     Sn   50  --   1.39358856E+02  5.18847678E+01 -4.88280775E-01  1.25517827E+01
------------------------------------------------------------------------------------------------
  Sum                            4.27942773E+03  8.33515496E+02 -1.91426319E-11  3.96000003E+02
```

critic2 took 12.2 s, reading the grids included, with 16 threads (AMD EPYC).

The basins hold 396.000 of the cell's 396 valence electrons, and fill 634.15 of its 634.15 Å³. An atom's charge is the valence count that the calculation gives it, less the electrons N in its basin. Its radius is that of a sphere of the basin's volume.

| Site | Atoms | Fractional position | Valence | N | Charge (e) | Volume (Å³) | Radius (Å) |
| --- | --- | --- | --- | --- | --- | --- | --- |
| Mg1 | 1 | 0.938 0.015 0.316 | 2 | 0.276 | +1.724 | 4.69 | 1.04 |
| Mg2 | 1 | 0.894 0.340 0.047 | 2 | 0.285 | +1.715 | 4.52 | 1.03 |
| Mg3 | 1 | 0.667 0.654 0.763 | 2 | 0.285 | +1.715 | 4.67 | 1.04 |
| Mg4 | 1 | 0.447 0.996 0.169 | 2 | 0.282 | +1.718 | 4.54 | 1.03 |
| Mg5 | 1 | 0.946 0.006 0.012 | 2 | 0.279 | +1.722 | 4.64 | 1.03 |
| Zn1 | 1 | 0.414 0.326 0.211 | 12 | 10.491 | +1.509 | 8.74 | 1.28 |
| Zn2 | 1 | 0.407 0.330 0.884 | 12 | 10.554 | +1.446 | 9.13 | 1.30 |
| Zn3 | 1 | 0.675 0.671 0.119 | 12 | 10.530 | +1.470 | 9.11 | 1.30 |
| Zn4 | 1 | 0.431 0.966 0.480 | 12 | 10.497 | +1.503 | 9.44 | 1.31 |
| Zn5 | 1 | 0.448 0.961 0.881 | 12 | 10.503 | +1.497 | 9.40 | 1.31 |
| Zn6 | 1 | 0.896 0.361 0.734 | 12 | 10.561 | +1.439 | 9.61 | 1.32 |
| Zn7 | 1 | 0.879 0.389 0.332 | 12 | 10.538 | +1.462 | 9.16 | 1.30 |
| Zn8 | 1 | 0.609 0.637 0.437 | 12 | 10.615 | +1.385 | 10.74 | 1.37 |
| Sn1 | 1 | 0.848 0.026 0.657 | 14 | 12.369 | +1.631 | 22.03 | 1.74 |
| Sn2 | 1 | 0.231 0.625 0.949 | 14 | 12.489 | +1.511 | 21.73 | 1.73 |
| Sn3 | 1 | 0.327 0.319 0.565 | 14 | 12.487 | +1.513 | 22.35 | 1.75 |
| Sn4 | 1 | 0.092 0.682 0.281 | 14 | 12.467 | +1.533 | 20.47 | 1.70 |
| Sn5 | 1 | 0.201 0.611 0.645 | 14 | 12.552 | +1.448 | 20.65 | 1.70 |
| O1 | 1 | 0.798 0.597 0.310 | 6 | 7.264 | -1.264 | 12.85 | 1.45 |
| O2 | 1 | 0.415 0.541 0.824 | 6 | 7.335 | -1.335 | 12.87 | 1.45 |
| O3 | 1 | 0.365 0.539 0.501 | 6 | 7.298 | -1.298 | 14.28 | 1.50 |
| O4 | 1 | 0.189 0.376 0.730 | 6 | 7.286 | -1.286 | 12.82 | 1.45 |
| F1 | 1 | 0.860 0.501 0.113 | 7 | 7.816 | -0.816 | 12.37 | 1.43 |
| F2 | 1 | 0.863 0.493 0.866 | 7 | 7.852 | -0.852 | 13.05 | 1.46 |
| F3 | 1 | 0.606 0.324 0.359 | 7 | 7.773 | -0.773 | 13.84 | 1.49 |
| F4 | 1 | 0.198 0.378 0.042 | 7 | 7.813 | -0.813 | 12.30 | 1.43 |
| F5 | 1 | 0.398 0.120 0.278 | 7 | 7.797 | -0.797 | 13.24 | 1.47 |
| F6 | 1 | 0.404 0.121 0.974 | 7 | 7.800 | -0.800 | 13.38 | 1.47 |
| F7 | 1 | 0.745 0.020 0.161 | 7 | 7.864 | -0.864 | 13.59 | 1.48 |
| F8 | 1 | 0.933 0.221 0.241 | 7 | 7.841 | -0.841 | 14.11 | 1.50 |
| F9 | 1 | 0.853 0.807 0.725 | 7 | 7.818 | -0.818 | 15.02 | 1.53 |
| F10 | 1 | 0.442 0.543 0.125 | 7 | 7.780 | -0.780 | 12.16 | 1.43 |
| F11 | 1 | 0.597 0.313 0.056 | 7 | 7.801 | -0.801 | 12.62 | 1.44 |
| F12 | 1 | 0.151 0.969 0.881 | 7 | 7.811 | -0.811 | 15.58 | 1.55 |
| F13 | 1 | 0.474 0.844 0.090 | 7 | 7.805 | -0.805 | 12.63 | 1.44 |
| F14 | 1 | 0.475 0.770 0.612 | 7 | 7.820 | -0.820 | 13.01 | 1.46 |
| F15 | 1 | 0.942 0.211 0.944 | 7 | 7.842 | -0.842 | 14.01 | 1.50 |
| F16 | 1 | 0.557 0.741 0.906 | 7 | 7.821 | -0.821 | 12.97 | 1.46 |
| F17 | 1 | 0.186 0.390 0.316 | 7 | 7.788 | -0.788 | 12.70 | 1.45 |
| F18 | 1 | 0.761 0.570 0.618 | 7 | 7.812 | -0.812 | 12.83 | 1.45 |
| F19 | 1 | 0.738 0.004 0.876 | 7 | 7.799 | -0.799 | 12.56 | 1.44 |
| F20 | 1 | 0.723 0.013 0.456 | 7 | 7.797 | -0.797 | 13.18 | 1.47 |
| F21 | 1 | 0.505 0.003 0.675 | 7 | 7.796 | -0.796 | 13.74 | 1.49 |
| F22 | 1 | 0.622 0.300 0.744 | 7 | 7.781 | -0.781 | 13.56 | 1.48 |
| F23 | 1 | 0.911 0.802 0.085 | 7 | 7.819 | -0.819 | 12.94 | 1.46 |
| F24 | 1 | 0.940 0.808 0.382 | 7 | 7.814 | -0.814 | 14.01 | 1.50 |
| F25 | 1 | 0.956 0.343 0.534 | 7 | 7.811 | -0.811 | 14.09 | 1.50 |
| F26 | 1 | 0.481 0.842 0.350 | 7 | 7.810 | -0.810 | 13.23 | 1.47 |
| F27 | 1 | 0.133 0.996 0.470 | 7 | 7.810 | -0.810 | 15.43 | 1.54 |
| F28 | 1 | 0.138 0.985 0.172 | 7 | 7.869 | -0.869 | 13.56 | 1.48 |

For an error bar the charges were found again in r²SCAN with lighter settings: 500 eV, a 2×1×1 mesh, a grid of 90×144×144 points and no rVV10.

```
* Integrated atomic properties
# Integrable properties 1 to 4
# Id   cp   ncp   Name  Z   mult     Volume            Pop             Lap          electrons
  1    1    1      O    8   --   8.65573587E+01  9.27974160E+00  6.21699169E-01  7.26473835E+00
  2    2    2      O    8   --   8.67696990E+01  9.32203781E+00  1.73131942E+00  7.33733817E+00
  3    3    3      O    8   --   9.61497838E+01  9.30897791E+00  1.09078558E+00  7.29824651E+00
  4    4    4      O    8   --   8.66159778E+01  9.36006344E+00 -1.23350360E+00  7.28689415E+00
  5    5    5      F    9   --   8.32453146E+01  9.79567638E+00 -3.19613751E+00  7.81528694E+00
  6    6    6      F    9   --   8.78582760E+01  9.85703482E+00  1.19912243E+00  7.85057270E+00
  7    7    7      F    9   --   9.37386834E+01  9.69085838E+00  9.42857697E-01  7.77469525E+00
  8    8    8      F    9   --   8.29792079E+01  9.84103377E+00 -4.29096613E-01  7.81382633E+00
  9    9    9      F    9   --   8.92499608E+01  9.84632432E+00  2.63750554E-01  7.79692248E+00
  10   10   10     F    9   --   9.01148247E+01  9.74640255E+00 -1.73436071E-01  7.80032873E+00
  11   11   11     F    9   --   9.18033423E+01  1.00937494E+01  5.45498705E-01  7.86481139E+00
  12   12   12     F    9   --   9.50754181E+01  9.89959795E+00  7.13557823E-02  7.84095750E+00
  13   13   13     F    9   --   1.01523702E+02  9.78004495E+00  4.27558885E-01  7.81775287E+00
  14   14   14     F    9   --   8.20691637E+01  9.86880657E+00 -1.06108064E-01  7.78184917E+00
  15   15   15     F    9   --   8.53849472E+01  9.91275286E+00  2.93376999E-01  7.80354166E+00
  16   16   16     F    9   --   1.05383290E+02  9.75152198E+00  9.03812645E-02  7.81140987E+00
  17   17   17     F    9   --   8.50253360E+01  9.76708062E+00 -5.78333976E-01  7.80520573E+00
  18   18   18     F    9   --   8.74564428E+01  9.91134943E+00 -1.78557647E-01  7.81790753E+00
  19   19   19     F    9   --   9.42717241E+01  9.87005513E+00  3.16079204E-01  7.84082152E+00
  20   20   20     F    9   --   8.71822556E+01  9.82930607E+00  1.23089973E+00  7.81966716E+00
  21   21   21     F    9   --   8.55917287E+01  9.73512637E+00  5.42011001E-01  7.78742411E+00
  22   22   22     F    9   --   8.65289388E+01  9.81952041E+00 -9.70530440E-01  7.81167996E+00
  23   23   23     F    9   --   8.47301485E+01  9.77758229E+00 -1.93811993E-01  7.79917474E+00
  24   24   24     F    9   --   8.88542647E+01  9.85000045E+00  2.65335189E-01  7.79730247E+00
  25   25   25     F    9   --   9.27197978E+01  9.72553956E+00  6.03354150E+00  7.79709469E+00
  26   26   26     F    9   --   9.16441748E+01  9.85008014E+00  1.23591431E-01  7.78134913E+00
  27   27   27     F    9   --   8.71285437E+01  9.82386086E+00 -4.36303935E-01  7.81845538E+00
  28   28   28     F    9   --   9.44732803E+01  9.77348600E+00 -2.34647362E+00  7.81470116E+00
  29   29   29     F    9   --   9.50608525E+01  9.83901693E+00  2.38963416E+00  7.81224669E+00
  30   30   30     F    9   --   8.89527617E+01  9.75092968E+00 -1.39328056E+00  7.80930564E+00
  31   31   31     F    9   --   1.04413569E+02  9.85136042E+00 -1.70004801E+00  7.81033000E+00
  32   32   32     F    9   --   9.16206260E+01  9.84383720E+00  3.81749724E-01  7.86934386E+00
  33   33   33     Mg   12  --   3.17523976E+01  1.00250275E+01 -3.90370932E-01  2.76748095E-01
  34   34   34     Mg   12  --   3.06360845E+01  1.01134215E+01  3.04321516E+00  2.85627990E-01
  35   35   35     Mg   12  --   3.17185600E+01  1.05939416E+01 -1.14037463E+00  2.85976785E-01
  36   36   36     Mg   12  --   3.08308761E+01  1.00867510E+01  2.83935818E-02  2.82532965E-01
  37   37   37     Mg   12  --   3.14598672E+01  1.04613758E+01  5.14321987E-01  2.79475671E-01
  38   38   38     Zn   30  --   5.89953830E+01  2.74646895E+01 -3.87792807E-02  1.04885747E+01
  39   39   39     Zn   30  --   6.15466389E+01  2.71361259E+01 -1.02346934E-01  1.05518460E+01
  40   40   40     Zn   30  --   6.16399094E+01  2.77078176E+01 -4.09617477E-02  1.05283057E+01
  41   41   41     Zn   30  --   6.37367906E+01  3.18816802E+01 -5.21461664E+00  1.04950729E+01
  42   42   42     Zn   30  --   6.35063228E+01  2.74795178E+01 -7.81723961E-01  1.05023825E+01
  43   43   43     Zn   30  --   6.49604203E+01  2.76952290E+01 -1.23393467E+00  1.05599684E+01
  44   44   44     Zn   30  --   6.19490366E+01  3.56463502E+01 -4.17453259E+00  1.05367970E+01
  45   45   45     Zn   30  --   7.26713776E+01  2.83942804E+01  1.14653552E+00  1.06154249E+01
  46   46   46     Sn   50  --   1.48290092E+02  4.63278110E+01 -1.07836158E+00  1.23665598E+01
  47   47   47     Sn   50  --   1.46608849E+02  4.72417204E+01 -1.07609495E-01  1.24886476E+01
  48   48   48     Sn   50  --   1.50713108E+02  4.65720461E+01  1.16448320E+00  1.24857573E+01
  49   49   49     Sn   50  --   1.38590110E+02  4.65349867E+01  1.04931150E+00  1.24667933E+01
  50   50   50     Sn   50  --   1.39648514E+02  5.73144305E+01  1.73242512E+00  1.25523208E+01
------------------------------------------------------------------------------------------------
  Sum                            4.27942773E+03  8.41049959E+02 -1.35311762E-11  3.95999994E+02
```

critic2 took 6.0 s, reading the grids included, with 16 threads (AMD EPYC).

Then they were found with those settings in the hybrid HSE06.

```
       N       E                     dE             d eps       ncg     rms          rms(c)
DAV:   1    -0.289302715962E+03   -0.28930E+03   -0.62064E+00  1728   0.625E+01    0.115E+00
DAV:   2    -0.289463620952E+03   -0.16090E+00   -0.13465E+00  1728   0.892E+00    0.102E+00
DAV:   3    -0.289470814794E+03   -0.71938E-02   -0.51531E-02  1216   0.413E+00    0.763E-01
DAV:   4    -0.289478105865E+03   -0.72911E-02   -0.57148E-02  1424   0.150E+00    0.657E-01
DAV:   5    -0.289479822851E+03   -0.17170E-02   -0.55549E-03   968   0.108E+00    0.483E-01
DAV:   6    -0.289480702286E+03   -0.87943E-03   -0.21134E-03   640   0.477E-01    0.363E-01
DAV:   7    -0.289481224086E+03   -0.52180E-03   -0.12207E-03   608   0.499E-01    0.270E-01
DAV:   8    -0.289481533519E+03   -0.30943E-03   -0.87409E-04   576   0.408E-01    0.203E-01
DAV:   9    -0.289481745142E+03   -0.21162E-03   -0.81642E-04   552   0.431E-01    0.150E-01
DAV:  10    -0.289481897206E+03   -0.15206E-03   -0.75280E-04   528   0.393E-01    0.112E-01
DAV:  11    -0.289482016418E+03   -0.11921E-03   -0.70882E-04   528   0.402E-01    0.827E-02
DAV:  12    -0.289482111676E+03   -0.95258E-04   -0.64011E-04   528   0.362E-01    0.620E-02
DAV:  13    -0.289482192091E+03   -0.80415E-04   -0.58208E-04   528   0.368E-01    0.459E-02
DAV:  14    -0.289482259618E+03   -0.67527E-04   -0.52004E-04   528   0.328E-01
   1 F= -.28948226E+03 E0= -.28948226E+03  d E =-.654984E-29
```

```
* Integrated atomic properties
# Integrable properties 1 to 4
# Id   cp   ncp   Name  Z   mult     Volume            Pop             Lap          electrons
  1    1    1      O    8   --   8.71751289E+01  9.29401155E+00  8.45478230E-01  7.27874041E+00
  2    2    2      O    8   --   8.71438777E+01  9.33419587E+00  1.56257640E+00  7.34906068E+00
  3    3    3      O    8   --   9.69274477E+01  9.32701470E+00  1.23905694E+00  7.31602351E+00
  4    4    4      O    8   --   8.71965020E+01  9.37582399E+00 -1.22219518E+00  7.30230661E+00
  5    5    5      F    9   --   8.35147067E+01  9.80319368E+00 -3.11697847E+00  7.82251514E+00
  6    6    6      F    9   --   8.79811245E+01  9.86145514E+00  1.17552002E+00  7.85469061E+00
  7    7    7      F    9   --   9.41981491E+01  9.70178668E+00  7.06453506E-01  7.78559026E+00
  8    8    8      F    9   --   8.32771007E+01  9.84927265E+00 -4.10752996E-01  7.82175493E+00
  9    9    9      F    9   --   8.94978682E+01  9.85157676E+00  4.97389842E-01  7.80202267E+00
  10   10   10     F    9   --   9.03673645E+01  9.75234141E+00 -1.63217217E-01  7.80605880E+00
  11   11   11     F    9   --   9.17552633E+01  1.00926924E+01  5.62063495E-01  7.86343851E+00
  12   12   12     F    9   --   9.52055075E+01  9.90184360E+00 -1.72037240E-01  7.84298678E+00
  13   13   13     F    9   --   1.01777972E+02  9.78745349E+00  4.12182983E-01  7.82525574E+00
  14   14   14     F    9   --   8.24464539E+01  9.87966147E+00 -3.02027651E-01  7.79257266E+00
  15   15   15     F    9   --   8.56062594E+01  9.91837894E+00  2.82329743E-01  7.80883797E+00
  16   16   16     F    9   --   1.05837185E+02  9.76021635E+00  1.35733731E-01  7.82031914E+00
  17   17   17     F    9   --   8.53077327E+01  9.77367123E+00 -5.75409124E-01  7.81164561E+00
  18   18   18     F    9   --   8.77599148E+01  9.91943026E+00 -2.81903290E-01  7.82596158E+00
  19   19   19     F    9   --   9.44033459E+01  9.87204893E+00  3.13361487E-01  7.84261087E+00
  20   20   20     F    9   --   8.75183663E+01  9.83793590E+00  1.14617970E+00  7.82822114E+00
  21   21   21     F    9   --   8.59832943E+01  9.74768556E+00  6.02765294E-01  7.79976743E+00
  22   22   22     F    9   --   8.68394109E+01  9.82729669E+00 -8.58921362E-01  7.81934980E+00
  23   23   23     F    9   --   8.49045885E+01  9.78487008E+00 -2.11306886E-01  7.80640034E+00
  24   24   24     F    9   --   8.90583193E+01  9.85732367E+00  2.14679517E-01  7.80464043E+00
  25   25   25     F    9   --   9.33544155E+01  9.73844311E+00  6.12985388E+00  7.81023078E+00
  26   26   26     F    9   --   9.21399308E+01  9.86115421E+00  1.57762986E-01  7.79242460E+00
  27   27   27     F    9   --   8.74130334E+01  9.83247623E+00 -4.24880803E-01  7.82686076E+00
  28   28   28     F    9   --   9.48406177E+01  9.78168092E+00 -2.32902360E+00  7.82274046E+00
  29   29   29     F    9   --   9.57266846E+01  9.85256984E+00  2.62392850E+00  7.82592449E+00
  30   30   30     F    9   --   8.92849203E+01  9.75800460E+00 -1.68931275E+00  7.81623318E+00
  31   31   31     F    9   --   1.04839783E+02  9.85928979E+00 -1.68754851E+00  7.81849111E+00
  32   32   32     F    9   --   9.16245374E+01  9.84457017E+00  3.87791745E-01  7.86971329E+00
  33   33   33     Mg   12  --   3.18233012E+01  1.00284269E+01 -3.96723296E-01  2.79652093E-01
  34   34   34     Mg   12  --   3.07010894E+01  1.01171215E+01  3.00917462E+00  2.88763408E-01
  35   35   35     Mg   12  --   3.17797155E+01  1.05979970E+01 -1.14461342E+00  2.89548997E-01
  36   36   36     Mg   12  --   3.08964502E+01  1.00903112E+01  1.42594534E-02  2.85552662E-01
  37   37   37     Mg   12  --   3.15289157E+01  1.04648299E+01  5.05928760E-01  2.82431338E-01
  38   38   38     Zn   30  --   5.81914509E+01  2.74462252E+01 -4.21721594E-02  1.04703850E+01
  39   39   39     Zn   30  --   6.07318499E+01  2.71188692E+01 -1.31367109E-01  1.05349069E+01
  40   40   40     Zn   30  --   6.07361535E+01  2.76890957E+01 -5.39444299E-02  1.05099362E+01
  41   41   41     Zn   30  --   6.26557490E+01  3.18604204E+01 -2.95134243E+00  1.04743994E+01
  42   42   42     Zn   30  --   6.24498256E+01  2.74578071E+01 -8.20536689E-01  1.04812272E+01
  43   43   43     Zn   30  --   6.39219756E+01  2.76751027E+01 -1.32117335E+00  1.05402272E+01
  44   44   44     Zn   30  --   6.10279015E+01  3.56272790E+01 -4.21181017E+00  1.05182527E+01
  45   45   45     Zn   30  --   7.14750150E+01  2.83750140E+01  1.33438082E+00  1.05967289E+01
  46   46   46     Sn   50  --   1.47533410E+02  4.62999365E+01 -9.44027579E-01  1.23399572E+01
  47   47   47     Sn   50  --   1.45958731E+02  4.72144848E+01 -1.07183248E-01  1.24619520E+01
  48   48   48     Sn   50  --   1.50202602E+02  4.65494420E+01 -9.08114118E-01  1.24640720E+01
  49   49   49     Sn   50  --   1.37863435E+02  4.65066032E+01  1.07708118E+00  1.24389865E+01
  50   50   50     Sn   50  --   1.39043355E+02  5.72913743E+01  1.54259024E+00  1.25296243E+01
------------------------------------------------------------------------------------------------
  Sum                            4.27942773E+03  8.41049710E+02  6.20770102E-12  3.95999994E+02
```

The error bar is the root of the sum of the squares of the two changes in each element's mean. It covers the settings and the choice between these two functionals, and not the choice of how to divide space.

| Element | First run (e) | Lighter settings (e) | HSE06 (e) | ± |
| --- | --- | --- | --- | --- |
| Mg | +1.719 | +1.718 | +1.715 | 0.003 |
| Zn | +1.464 | +1.465 | +1.484 | 0.019 |
| Sn | +1.527 | +1.528 | +1.553 | 0.025 |
| O | -1.296 | -1.297 | -1.312 | 0.015 |
| F | -0.813 | -0.813 | -0.820 | 0.007 |

Hirshfeld's rule divides space otherwise. It shares the density at each point among the atoms in proportion to their free, neutral densities, and usually gives smaller charges. Here it was applied to the smooth valence density of the first run.

```
* Integrated atomic properties
# Integrable properties 1 to 4
# Id   cp   ncp   Name  Z   mult     Volume            Pop             Lap          electrons
  1    1    1      O    8   --   5.29692046E+01  8.35659765E+00 -2.14255492E+00  6.34378997E+00
  2    2    2      O    8   --   5.28250852E+01  8.35287326E+00 -2.45188104E+00  6.33972966E+00
  3    3    3      O    8   --   5.68567170E+01  8.35666396E+00 -2.34372340E+00  6.35452961E+00
  4    4    4      O    8   --   5.30371180E+01  8.33092824E+00 -2.28787891E+00  6.34519688E+00
  5    5    5      F    9   --   5.52079110E+01  9.25645462E+00 -2.32357991E+00  7.21361762E+00
  6    6    6      F    9   --   5.58400872E+01  9.26671230E+00 -2.48403843E+00  7.20041538E+00
  7    7    7      F    9   --   6.19916339E+01  9.20612545E+00 -2.03549080E+00  7.24010627E+00
  8    8    8      F    9   --   5.41235507E+01  9.16904562E+00 -2.47637512E+00  7.18712168E+00
  9    9    9      F    9   --   5.74624917E+01  9.24831250E+00 -2.30585014E+00  7.19510112E+00
  10   10   10     F    9   --   5.80885942E+01  9.19382561E+00 -2.28858369E+00  7.20430344E+00
  11   11   11     F    9   --   5.71839578E+01  9.20019489E+00 -2.55554790E+00  7.18879727E+00
  12   12   12     F    9   --   5.94433560E+01  9.24184380E+00 -2.38682719E+00  7.20708486E+00
  13   13   13     F    9   --   6.38434403E+01  9.23577900E+00 -2.31589654E+00  7.21969753E+00
  14   14   14     F    9   --   5.55119415E+01  9.18499495E+00 -2.32437440E+00  7.19604916E+00
  15   15   15     F    9   --   5.60830076E+01  9.19384379E+00 -2.30761870E+00  7.20375883E+00
  16   16   16     F    9   --   6.50741177E+01  9.22075691E+00 -2.15936108E+00  7.23798122E+00
  17   17   17     F    9   --   5.59763982E+01  9.27676505E+00 -2.32720766E+00  7.19989487E+00
  18   18   18     F    9   --   5.63661968E+01  9.21511589E+00 -2.37841679E+00  7.20880187E+00
  19   19   19     F    9   --   5.89575991E+01  9.28155908E+00 -2.41222633E+00  7.20071624E+00
  20   20   20     F    9   --   5.57535314E+01  9.22612051E+00 -2.42187552E+00  7.20317188E+00
  21   21   21     F    9   --   5.73008784E+01  9.29435863E+00 -2.21203003E+00  7.22738555E+00
  22   22   22     F    9   --   5.66266438E+01  9.22063744E+00 -2.34070799E+00  7.20951839E+00
  23   23   23     F    9   --   5.63635556E+01  9.18405851E+00 -2.34579744E+00  7.19688790E+00
  24   24   24     F    9   --   5.78574355E+01  9.23235742E+00 -2.37255865E+00  7.19086705E+00
  25   25   25     F    9   --   6.05409795E+01  9.19064627E+00 -2.21957849E+00  7.23264377E+00
  26   26   26     F    9   --   6.03290372E+01  9.32009809E+00 -2.13253441E+00  7.23000195E+00
  27   27   27     F    9   --   5.69176910E+01  9.18151819E+00 -2.42873641E+00  7.19702986E+00
  28   28   28     F    9   --   6.14625297E+01  9.19724246E+00 -2.31321662E+00  7.21433123E+00
  29   29   29     F    9   --   6.12309104E+01  9.29451712E+00 -2.18809054E+00  7.25188449E+00
  30   30   30     F    9   --   5.76750921E+01  9.26508212E+00 -2.30882599E+00  7.21149359E+00
  31   31   31     F    9   --   6.46180976E+01  9.22110310E+00 -2.18216931E+00  7.23240142E+00
  32   32   32     F    9   --   5.63440916E+01  9.26569978E+00 -2.62960879E+00  7.18055903E+00
  33   33   33     Mg   12  --   1.13732716E+02  1.16141496E+01  5.45570170E+00  1.72122215E+00
  34   34   34     Mg   12  --   1.04415033E+02  1.15265009E+01  5.55639510E+00  1.76106872E+00
  35   35   35     Mg   12  --   1.09805812E+02  1.18042517E+01  5.18987410E+00  1.76072185E+00
  36   36   36     Mg   12  --   1.06523719E+02  1.15553753E+01  5.55490091E+00  1.74802208E+00
  37   37   37     Mg   12  --   1.11297993E+02  1.16967404E+01  5.45948793E+00  1.73011016E+00
  38   38   38     Zn   30  --   1.09133365E+02  2.92833545E+01  3.90039259E+00  1.15325336E+01
  39   39   39     Zn   30  --   1.06662988E+02  2.92508590E+01  3.19467142E+00  1.15484659E+01
  40   40   40     Zn   30  --   1.07886735E+02  2.92986529E+01  3.45338880E+00  1.15376601E+01
  41   41   41     Zn   30  --   1.18491989E+02  2.84453569E+01  3.69710885E+00  1.15032726E+01
  42   42   42     Zn   30  --   1.15481931E+02  2.83780310E+01  3.67627690E+00  1.15093549E+01
  43   43   43     Zn   30  --   1.10830140E+02  3.13298021E+01  3.18045829E+00  1.15387622E+01
  44   44   44     Zn   30  --   1.10339539E+02  3.34586475E+01  3.46456004E+00  1.15597432E+01
  45   45   45     Zn   30  --   1.18894948E+02  2.86099699E+01  2.73028138E+00  1.15470619E+01
  46   46   46     Sn   50  --   2.15179050E+02  4.79130209E+01  4.57316687E+00  1.34730872E+01
  47   47   47     Sn   50  --   1.93400768E+02  4.84999631E+01  3.88456847E+00  1.35196823E+01
  48   48   48     Sn   50  --   2.06257490E+02  4.79142854E+01  3.89548036E+00  1.35938168E+01
  49   49   49     Sn   50  --   1.88444303E+02  4.81052773E+01  3.99510585E+00  1.35329869E+01
  50   50   50     Sn   50  --   1.82786332E+02  5.29494251E+01  3.54134358E+00  1.36175607E+01
------------------------------------------------------------------------------------------------
  Sum                            4.27942773E+03  8.33515496E+02 -2.83317814E-10  3.96000003E+02
```

critic2 took 20.5 s, reading the grids included, with 16 threads (AMD EPYC).

| Element | Valence | Mean N | Hirshfeld charge (e) | Bader charge (e) |
| --- | --- | --- | --- | --- |
| Mg | 2 | 1.744 | +0.256 | +1.719 |
| Zn | 12 | 11.535 | +0.465 | +1.464 |
| Sn | 14 | 13.547 | +0.453 | +1.527 |
| O | 6 | 6.346 | -0.346 | -1.296 |
| F | 7 | 7.210 | -0.210 | -0.813 |

The nominal charges are oxidation states that were assumed with the composition, and not calculated, so they need not be this structure's. Against them the mean Bader charges are Mg +1.72 for +2 (86%), Zn +1.46 for +2 (73%), Sn +1.53 for +2 (76%), O -1.30 for -2 (65%) and F -0.81 for -1 (81%).

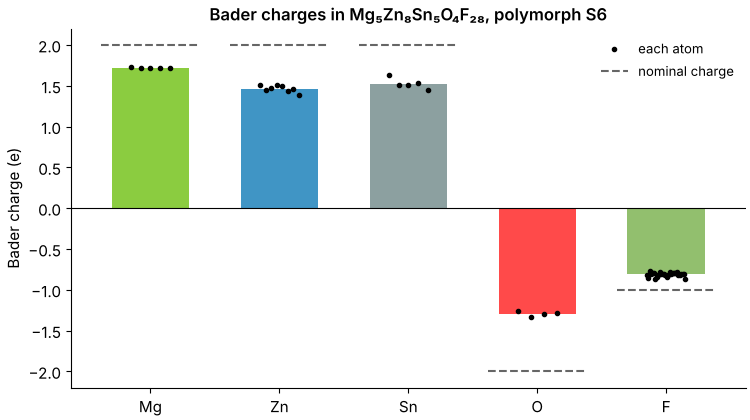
The Bader charge of each atom (dots) and each element's mean (bars), with the assumed nominal charges (dashed).

Neighbours are pairs with no third atom in the sphere that they span, and within 1.2 times either atom's nearest distance, with each distance scaled by the two covalent radii. A contact with under a fifth of the density of the densest one between the same elements is left out, as is one whose line dips twice. Along each pair's straight line the density of all electrons was interpolated, and its least value found. That lies close to the bond critical point of an unbent bond. It is low where closed shells touch, and higher where electrons are shared. Its place divides the distance into two radii.

| Pair | Distance (Å) | In the cell | Least density (e/Å³) | First radius (Å) | Second radius (Å) |
| --- | --- | --- | --- | --- | --- |
| Zn8–O1 | 1.910 | 1 | 0.690 | 0.94 | 0.97 |
| Zn6–O4 | 1.914 | 1 | 0.692 | 0.94 | 0.98 |
| Zn8–O3 | 1.933 | 1 | 0.648 | 0.95 | 0.99 |
| Zn2–O2 | 2.005 | 1 | 0.554 | 0.98 | 1.02 |
| Zn3–O1 | 2.013 | 1 | 0.552 | 0.97 | 1.05 |
| Zn2–O4 | 2.037 | 1 | 0.513 | 1.00 | 1.04 |
| Zn7–O1 | 2.044 | 1 | 0.509 | 0.98 | 1.06 |
| Sn2–O2 | 2.086 | 1 | 0.652 | 1.06 | 1.02 |
| Sn5–O3 | 2.113 | 1 | 0.605 | 1.08 | 1.04 |
| Sn3–O3 | 2.120 | 1 | 0.591 | 1.08 | 1.04 |
| Sn4–O1 | 2.139 | 1 | 0.576 | 1.09 | 1.05 |
| Sn3–O4 | 2.159 | 1 | 0.552 | 1.10 | 1.06 |
| Sn5–O2 | 2.198 | 1 | 0.506 | 1.12 | 1.08 |
| Sn5–O4 | 2.236 | 1 | 0.466 | 1.12 | 1.12 |
| Zn5–F12 | 1.917 | 1 | 0.603 | 0.94 | 0.98 |
| Zn6–F22 | 1.919 | 1 | 0.595 | 0.94 | 0.98 |
| Zn4–F27 | 1.920 | 1 | 0.595 | 0.94 | 0.98 |
| Zn7–F3 | 1.927 | 1 | 0.584 | 0.94 | 0.98 |
| Zn5–F19 | 1.959 | 1 | 0.537 | 0.96 | 1.00 |
| Zn1–F5 | 1.966 | 1 | 0.525 | 0.96 | 1.00 |
| Zn1–F3 | 1.970 | 1 | 0.524 | 0.97 | 1.00 |
| Zn4–F20 | 1.979 | 1 | 0.508 | 0.97 | 1.01 |
| Zn4–F14 | 1.983 | 1 | 0.500 | 0.97 | 1.01 |
| Zn7–F17 | 1.993 | 1 | 0.492 | 0.98 | 1.02 |
| Zn2–F6 | 1.996 | 1 | 0.486 | 0.98 | 1.02 |
| Zn8–F18 | 1.996 | 1 | 0.487 | 0.98 | 1.02 |
| Zn3–F13 | 2.010 | 1 | 0.472 | 0.98 | 1.03 |
| Zn1–F17 | 2.014 | 1 | 0.465 | 0.99 | 1.03 |
| Zn3–F1 | 2.021 | 1 | 0.459 | 0.99 | 1.03 |
| Zn1–F11 | 2.037 | 1 | 0.444 | 1.00 | 1.04 |
| Zn7–F25 | 2.047 | 1 | 0.431 | 1.00 | 1.04 |
| Zn3–F10 | 2.052 | 1 | 0.422 | 1.01 | 1.05 |
| Zn8–F26 | 2.055 | 1 | 0.420 | 1.01 | 1.05 |
| Zn3–F23 | 2.058 | 1 | 0.420 | 1.01 | 1.05 |
| Zn5–F21 | 2.078 | 1 | 0.400 | 1.02 | 1.06 |
| Zn2–F22 | 2.087 | 1 | 0.392 | 1.02 | 1.06 |
| Zn1–F10 | 2.088 | 1 | 0.385 | 1.02 | 1.06 |
| Zn5–F13 | 2.096 | 1 | 0.385 | 1.03 | 1.07 |
| Zn2–F11 | 2.120 | 1 | 0.361 | 1.04 | 1.08 |
| Zn4–F26 | 2.124 | 1 | 0.358 | 1.04 | 1.08 |
| Zn1–F4 | 2.140 | 1 | 0.344 | 1.05 | 1.09 |
| Zn6–F18 | 2.140 | 1 | 0.342 | 1.05 | 1.09 |
| Zn5–F6 | 2.146 | 1 | 0.339 | 1.05 | 1.09 |
| Zn4–F5 | 2.147 | 1 | 0.335 | 1.05 | 1.09 |
| Zn6–F25 | 2.174 | 1 | 0.317 | 1.09 | 1.09 |
| Zn7–F1 | 2.175 | 1 | 0.321 | 1.07 | 1.11 |
| Zn5–F16 | 2.183 | 1 | 0.309 | 1.07 | 1.11 |
| Zn7–F8 | 2.201 | 1 | 0.295 | 1.08 | 1.12 |
| Zn3–F16 | 2.203 | 1 | 0.295 | 1.08 | 1.12 |
| Zn4–F21 | 2.237 | 1 | 0.268 | 1.10 | 1.14 |
| Zn2–F4 | 2.269 | 1 | 0.253 | 1.11 | 1.16 |
| Sn1–F9 | 2.074 | 1 | 0.571 | 1.08 | 1.00 |
| Sn4–F24 | 2.093 | 1 | 0.551 | 1.09 | 1.00 |
| Sn2–F10 | 2.161 | 1 | 0.467 | 1.12 | 1.04 |
| Sn4–F23 | 2.252 | 1 | 0.383 | 1.17 | 1.08 |
| Sn1–F21 | 2.253 | 1 | 0.380 | 1.15 | 1.10 |
| Sn1–F20 | 2.289 | 1 | 0.351 | 1.19 | 1.10 |
| Sn1–F19 | 2.329 | 1 | 0.322 | 1.21 | 1.12 |
| Sn2–F4 | 2.375 | 1 | 0.288 | 1.21 | 1.16 |
| Sn3–F25 | 2.406 | 1 | 0.272 | 1.25 | 1.15 |
| Sn3–F17 | 2.588 | 1 | 0.189 | 1.35 | 1.24 |
| Mg3–O2 | 2.050 | 1 | 0.291 | 0.88 | 1.17 |
| Mg5–F15 | 1.936 | 1 | 0.331 | 0.85 | 1.08 |
| Mg2–F1 | 1.947 | 1 | 0.318 | 0.86 | 1.09 |
| Mg2–F15 | 1.948 | 1 | 0.322 | 0.86 | 1.09 |
| Mg1–F8 | 1.955 | 1 | 0.314 | 0.86 | 1.09 |
| Mg4–F5 | 1.956 | 1 | 0.312 | 0.86 | 1.10 |
| Mg1–F24 | 1.957 | 1 | 0.310 | 0.86 | 1.10 |
| Mg4–F13 | 1.961 | 1 | 0.305 | 0.86 | 1.10 |
| Mg2–F11 | 1.962 | 1 | 0.305 | 0.86 | 1.10 |
| Mg3–F2 | 1.965 | 1 | 0.304 | 0.86 | 1.10 |
| Mg3–F14 | 1.965 | 1 | 0.301 | 0.86 | 1.10 |
| Mg4–F7 | 1.965 | 1 | 0.305 | 0.86 | 1.10 |
| Mg5–F19 | 1.966 | 1 | 0.298 | 0.87 | 1.10 |
| Mg3–F9 | 1.970 | 1 | 0.294 | 0.87 | 1.10 |
| Mg2–F8 | 1.972 | 1 | 0.301 | 0.87 | 1.10 |
| Mg5–F23 | 1.976 | 1 | 0.290 | 0.87 | 1.11 |
| Mg2–F2 | 1.981 | 1 | 0.289 | 0.87 | 1.11 |
| Mg1–F27 | 1.990 | 1 | 0.282 | 0.88 | 1.11 |
| Mg4–F6 | 1.994 | 1 | 0.280 | 0.88 | 1.12 |
| Mg4–F26 | 1.996 | 1 | 0.277 | 0.88 | 1.12 |
| Mg5–F12 | 2.008 | 1 | 0.268 | 0.88 | 1.12 |
| Mg1–F20 | 2.009 | 1 | 0.262 | 0.88 | 1.13 |
| Mg4–F28 | 2.010 | 1 | 0.266 | 0.88 | 1.13 |
| Mg5–F28 | 2.016 | 1 | 0.264 | 0.89 | 1.13 |
| Mg1–F7 | 2.024 | 1 | 0.258 | 0.89 | 1.13 |
| Mg3–F18 | 2.031 | 1 | 0.253 | 0.89 | 1.14 |
| Mg2–F4 | 2.034 | 1 | 0.246 | 0.89 | 1.14 |
| Mg5–F7 | 2.047 | 1 | 0.242 | 0.90 | 1.15 |
| Mg3–F16 | 2.060 | 1 | 0.230 | 0.91 | 1.15 |
| Mg1–F28 | 2.063 | 1 | 0.230 | 0.91 | 1.16 |

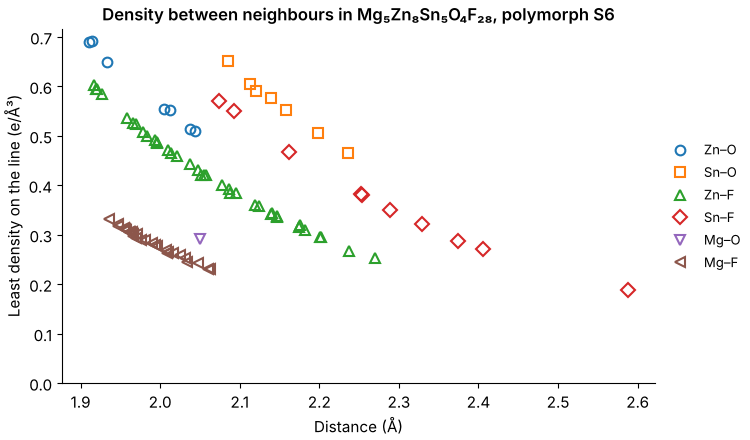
The least electron density on the straight line between each pair of neighbours, against their distance.

This is the density in e/Å³ along the densest contact of each pair of elements, against the share of the way from the first atom to the second.

| Share | Zn–O, 1.91 Å | Sn–O, 2.09 Å | Zn–F, 1.92 Å | Sn–F, 2.07 Å | Mg–O, 2.05 Å | Mg–F, 1.94 Å |
| --- | --- | --- | --- | --- | --- | --- |
| 0.15 | 46 | 31.7 | 45.8 | 31.8 | 16.9 | 19.4 |
| 0.20 | 22.2 | 20.6 | 22.1 | 20.8 | 6.91 | 8.48 |
| 0.25 | 9.49 | 10.8 | 9.48 | 11.1 | 2.71 | 3.52 |
| 0.30 | 4.06 | 5.02 | 4.05 | 5.17 | 1.1 | 1.48 |
| 0.35 | 1.89 | 2.34 | 1.87 | 2.4 | 0.504 | 0.673 |
| 0.40 | 1.04 | 1.22 | 0.994 | 1.22 | 0.315 | 0.388 |
| 0.45 | 0.744 | 0.779 | 0.67 | 0.734 | 0.298 | 0.331 |
| 0.50 | 0.697 | 0.655 | 0.604 | 0.579 | 0.372 | 0.397 |
| 0.55 | 0.805 | 0.699 | 0.703 | 0.605 | 0.523 | 0.568 |
| 0.60 | 1.07 | 0.879 | 0.979 | 0.785 | 0.78 | 0.884 |
| 0.65 | 1.53 | 1.24 | 1.51 | 1.18 | 1.21 | 1.44 |
| 0.70 | 2.26 | 1.85 | 2.41 | 1.92 | 1.9 | 2.37 |
| 0.75 | 3.35 | 2.82 | 3.94 | 3.23 | 2.98 | 3.93 |
| 0.80 | 4.84 | 4.25 | 6.36 | 5.46 | 4.57 | 6.44 |
| 0.85 | 6.73 | 6.11 | 9.71 | 8.79 | 6.59 | 9.94 |

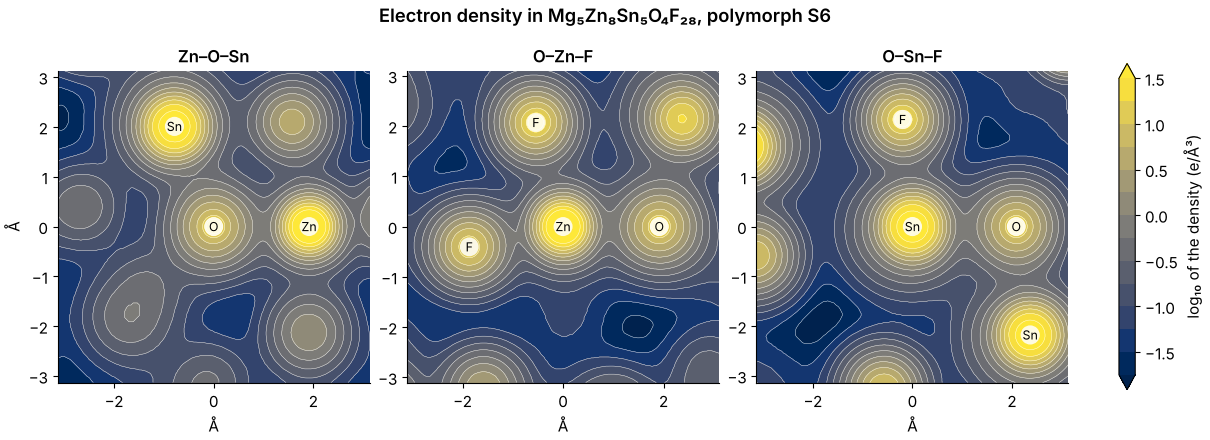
The density of all electrons in planes through Zn–O–Sn, O–Zn–F and O–Sn–F, with contours a quarter of a decade apart. Atoms within 0.35 Å of a plane are labelled.

The electron localisation function, ELF, is near 1 where electrons pair, 0.5 in a uniform gas, and near 0 between closed shells. It was found from the smooth valence orbitals on a grid of 40×60×64 points, so it is only qualitative near a nucleus, and means nothing inside the cores. These are its values along the same lines.

| Share | Zn–O | Sn–O | Zn–F | Sn–F | Mg–O | Mg–F |
| --- | --- | --- | --- | --- | --- | --- |
| 0.25 | 0.03 | 0.04 | 0.03 | 0.04 | 0.06 | 0.04 |
| 0.30 | 0.08 | 0.11 | 0.07 | 0.10 | 0.18 | 0.12 |
| 0.35 | 0.14 | 0.19 | 0.12 | 0.17 | 0.36 | 0.26 |
| 0.40 | 0.17 | 0.25 | 0.14 | 0.21 | 0.54 | 0.42 |
| 0.45 | 0.20 | 0.25 | 0.13 | 0.20 | 0.68 | 0.55 |
| 0.50 | 0.27 | 0.28 | 0.17 | 0.19 | 0.76 | 0.66 |
| 0.55 | 0.46 | 0.41 | 0.35 | 0.27 | 0.81 | 0.74 |
| 0.60 | 0.70 | 0.61 | 0.58 | 0.47 | 0.85 | 0.80 |
| 0.65 | 0.83 | 0.77 | 0.76 | 0.70 | 0.87 | 0.83 |
| 0.70 | 0.84 | 0.82 | 0.83 | 0.80 | 0.88 | 0.84 |
| 0.75 | 0.82 | 0.82 | 0.81 | 0.81 | 0.86 | 0.83 |

| Pair | Mean ELF where the density is least |
| --- | --- |
| Zn–O | 0.20 |
| Sn–O | 0.26 |
| Zn–F | 0.10 |
| Sn–F | 0.14 |
| Mg–O | 0.63 |
| Mg–F | 0.49 |

Only the outer shell of Mg counts in this ELF, which raises it beside that element even where a bond is ionic. A high value there doesn't show covalent bonding.

Its maxima above 0.6 that lie over 0.45 Å from every nucleus mark bonding pairs, lone pairs, or the closed outer shell of an anion or a cation. One this close to a heavy atom can lie inside its core. In a void with almost no density the function is unreliable. Those over 0.5 Å beyond the nearest atom's covalent radius aren't listed. This is the highest beside each site.

| Nearest site | ELF | Fractional position | Distance (Å) | Next nearest | Its distance (Å) |
| --- | --- | --- | --- | --- | --- |
| O2 | 0.88 | 0.500 0.567 0.812 | 0.62 | Mg3 | 1.44 |
| O3 | 0.86 | 0.300 0.567 0.453 | 0.62 | Sn4 | 2.17 |
| O1 | 0.86 | 0.800 0.533 0.328 | 0.60 | Zn7 | 1.48 |
| F3 | 0.85 | 0.625 0.267 0.391 | 0.56 | Zn7 | 2.11 |
| F10 | 0.85 | 0.400 0.567 0.156 | 0.53 | Zn3 | 2.12 |
| O4 | 0.85 | 0.225 0.367 0.781 | 0.55 | Zn2 | 1.52 |
| F23 | 0.85 | 0.950 0.783 0.047 | 0.54 | Mg5 | 2.15 |
| F13 | 0.85 | 0.400 0.817 0.094 | 0.57 | Zn3 | 2.15 |
| F22 | 0.85 | 0.625 0.250 0.734 | 0.55 | Zn6 | 2.16 |
| F21 | 0.85 | 0.450 0.050 0.656 | 0.55 | Zn5 | 2.20 |
| F24 | 0.85 | 0.950 0.783 0.438 | 0.55 | Mg1 | 2.24 |
| F9 | 0.85 | 0.925 0.783 0.750 | 0.53 | Mg3 | 2.18 |
| F12 | 0.85 | 0.125 0.933 0.859 | 0.52 | Zn5 | 2.15 |
| F6 | 0.85 | 0.325 0.117 0.969 | 0.52 | Mg4 | 2.13 |
| F16 | 0.85 | 0.600 0.733 0.859 | 0.58 | Mg3 | 1.52 |
| F1 | 0.85 | 0.850 0.467 0.078 | 0.58 | Mg2 | 1.42 |
| F4 | 0.85 | 0.125 0.350 0.047 | 0.56 | Mg2 | 1.51 |
| F27 | 0.85 | 0.125 0.950 0.516 | 0.54 | Zn4 | 2.03 |
| F18 | 0.85 | 0.750 0.600 0.656 | 0.58 | Mg3 | 1.47 |
| F20 | 0.85 | 0.700 0.067 0.438 | 0.52 | Zn4 | 2.06 |
| F28 | 0.85 | 0.225 0.983 0.172 | 0.56 | Mg4 | 1.45 |
| F26 | 0.85 | 0.400 0.833 0.344 | 0.55 | Mg4 | 2.04 |
| F2 | 0.85 | 0.875 0.450 0.922 | 0.59 | Mg2 | 1.39 |
| F11 | 0.85 | 0.650 0.267 0.062 | 0.54 | Mg2 | 1.79 |
| F5 | 0.85 | 0.325 0.117 0.297 | 0.51 | Zn4 | 2.06 |
| F17 | 0.85 | 0.200 0.450 0.297 | 0.58 | Zn1 | 2.16 |
| F19 | 0.85 | 0.775 0.950 0.891 | 0.55 | Mg5 | 1.94 |
| F15 | 0.85 | 0.025 0.217 0.938 | 0.55 | Mg2 | 2.08 |
| F25 | 0.85 | 0.950 0.283 0.547 | 0.58 | Zn7 | 2.15 |
| F14 | 0.85 | 0.525 0.767 0.656 | 0.55 | Mg3 | 1.52 |
| F8 | 0.84 | 0.900 0.167 0.266 | 0.58 | Mg1 | 1.44 |
| F7 | 0.84 | 0.800 0.017 0.203 | 0.55 | Mg1 | 1.47 |
| Sn3 | 0.81 | 0.350 0.200 0.516 | 1.45 | F21 | 2.26 |
| Sn5 | 0.76 | 0.100 0.750 0.594 | 1.41 | F9 | 2.26 |
| Sn4 | 0.76 | 0.300 0.683 0.234 | 1.43 | F13 | 2.19 |
| Sn2 | 0.76 | 0.050 0.733 0.922 | 1.49 | F23 | 2.19 |
| Sn1 | 0.75 | 0.000 0.117 0.672 | 1.44 | F25 | 2.24 |

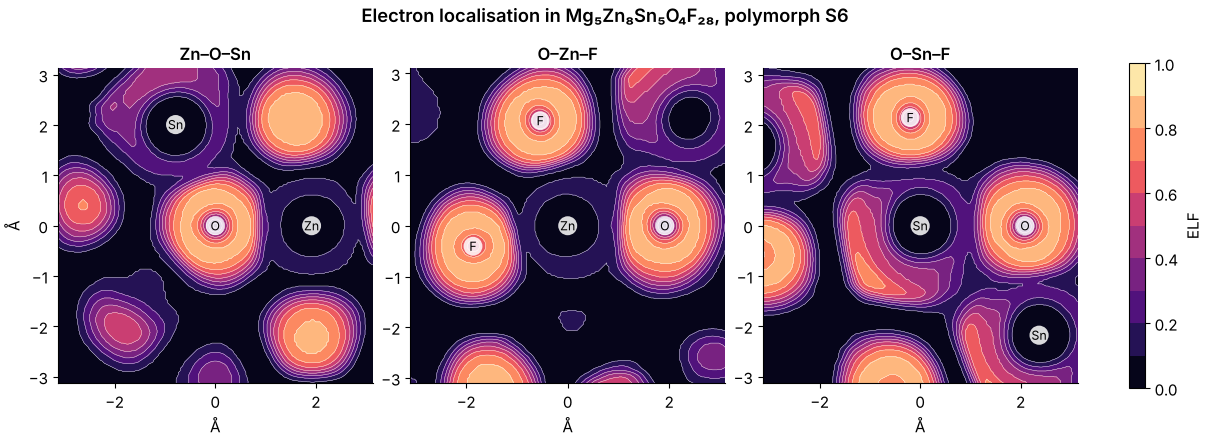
The electron localisation function of the valence electrons in planes through Zn–O–Sn, O–Zn–F and O–Sn–F. Atoms within 0.35 Å of a plane are labelled, and values inside their cores mean nothing. Any specks or ragged edges where the density is low are numerical noise.

VASP averages an electron's electrostatic energy in the smooth density over a small sphere round each nucleus. Between atoms of one element, a lower energy tends to bind the core electrons more tightly. It isn't a core level, which also feels exchange and correlation, and the true shape of the atom's own shells inside its sphere. So calculated core levels can split by more or less. These are VASP's values in eV, with the atoms in order of atomic number.

```
 average (electrostatic) potential at core
       1-120.7931       2-120.5203       3-120.6492       4-120.5173       5-119.2984
       6-119.2908       7-119.1060       8-119.8209       9-119.5172      10-119.3455
      11-119.0742      12-119.1137      13-119.3692      14-120.0879      15-119.2180
      16-119.1795      17-119.6609      18-119.3896      19-119.1701      20-119.7297
      21-119.3300      22-119.2971      23-119.6230      24-119.7207      25-119.6131
      26-119.2701      27-119.6325      28-119.2000      29-119.0833      30-119.3373
      31-119.1246      32-119.4206      33 -40.0375      34 -39.8359      35 -39.9656
      36 -39.9654      37 -40.0474      38 -69.6075      39 -69.3943      40 -69.8173
      41 -69.8473      42 -69.9789      43 -69.6748      44 -69.4674      45 -69.6097
      46 -82.9297      47 -82.9137      48 -82.2760      49 -82.6078      50 -82.0676
```

| Site | Energy at the core (eV) | Below the element's mean (eV) | Madelung potential of the Bader charges (V) | Of the nominal charges (V) |
| --- | --- | --- | --- | --- |
| Mg1 | -40.038 | +0.07 | -19.07 | -22.28 |
| Mg2 | -39.836 | -0.13 | -19.55 | -23.03 |
| Mg3 | -39.966 | 0.00 | -19.92 | -24.35 |
| Mg4 | -39.965 | 0.00 | -18.92 | -22.07 |
| Mg5 | -40.047 | +0.08 | -18.89 | -22.05 |
| Zn1 | -69.608 | -0.07 | -17.16 | -21.97 |
| Zn2 | -69.394 | -0.28 | -18.23 | -25.58 |
| Zn3 | -69.817 | +0.14 | -16.51 | -22.06 |
| Zn4 | -69.847 | +0.17 | -16.35 | -20.81 |
| Zn5 | -69.979 | +0.30 | -15.98 | -20.37 |
| Zn6 | -69.675 | 0.00 | -16.94 | -23.55 |
| Zn7 | -69.467 | -0.21 | -16.58 | -22.41 |
| Zn8 | -69.610 | -0.06 | -17.15 | -25.01 |
| Sn1 | -82.930 | +0.37 | -14.12 | -17.03 |
| Sn2 | -82.914 | +0.35 | -13.57 | -18.02 |
| Sn3 | -82.276 | -0.28 | -14.84 | -20.60 |
| Sn4 | -82.608 | +0.05 | -14.05 | -18.85 |
| Sn5 | -82.068 | -0.49 | -14.91 | -21.77 |
| O1 | -120.793 | +0.17 | +14.75 | +22.17 |
| O2 | -120.520 | -0.10 | +14.26 | +19.78 |
| O3 | -120.649 | +0.03 | +13.34 | +19.12 |
| O4 | -120.517 | -0.10 | +13.58 | +19.63 |
| F1 | -119.298 | -0.10 | +9.74 | +12.23 |
| F2 | -119.291 | -0.10 | +10.01 | +11.40 |
| F3 | -119.106 | -0.29 | +8.81 | +11.79 |
| F4 | -119.821 | +0.43 | +9.02 | +11.28 |
| F5 | -119.517 | +0.12 | +9.90 | +12.92 |
| F6 | -119.346 | -0.05 | +9.18 | +11.81 |
| F7 | -119.074 | -0.32 | +10.56 | +12.17 |
| F8 | -119.114 | -0.28 | +10.20 | +12.41 |
| F9 | -119.369 | -0.02 | +9.49 | +11.66 |
| F10 | -120.088 | +0.69 | +9.17 | +12.25 |
| F11 | -119.218 | -0.18 | +8.71 | +11.06 |
| F12 | -119.180 | -0.21 | +10.31 | +13.18 |
| F13 | -119.661 | +0.27 | +10.50 | +13.65 |
| F14 | -119.390 | 0.00 | +9.15 | +11.19 |
| F15 | -119.170 | -0.22 | +9.99 | +11.76 |
| F16 | -119.730 | +0.34 | +9.48 | +11.96 |
| F17 | -119.330 | -0.06 | +9.02 | +11.85 |
| F18 | -119.297 | -0.10 | +8.60 | +10.38 |
| F19 | -119.623 | +0.23 | +9.80 | +12.60 |
| F20 | -119.721 | +0.33 | +9.63 | +12.36 |
| F21 | -119.613 | +0.22 | +9.64 | +12.81 |
| F22 | -119.270 | -0.12 | +7.91 | +10.13 |
| F23 | -119.632 | +0.24 | +10.21 | +12.78 |
| F24 | -119.200 | -0.19 | +8.64 | +10.43 |
| F25 | -119.083 | -0.31 | +8.86 | +10.97 |
| F26 | -119.337 | -0.06 | +9.43 | +12.03 |
| F27 | -119.125 | -0.27 | +10.10 | +12.90 |
| F28 | -119.421 | +0.03 | +11.26 | +13.06 |

The Madelung potentials are Ewald sums over point charges at the other nuclei. A higher one binds electrons more tightly, but it leaves out the atom's own charge and the shapes of its neighbours, so it need not follow small shifts. Their energy, E = ½ Σ qV, is -7.62 eV per atom with the Bader charges and -12.80 with the nominal ones.

## Thermal expansion and heat capacity of polymorph S6

The phonons here are calculated in the learned interatomic potential that was used for the structure search.

A harmonic crystal doesn't expand. A real one does because its frequencies change with strain, so that straining it can lower the phonons' free energy at the cost of some elastic energy. Two routes are taken. The first expands to first order about the static structure, which gives every direction. The second finds the least of the free energy over several volumes, which also gives the bulk modulus against temperature, but it keeps the static shape of the cell at each volume. Neither includes the change of frequency that the phonons' own amplitudes bring.

### Polymorph S6

The structure (P1, 50 atoms) was taken from DFT and relaxed again in the learned potential, since phonons need a structure at rest in the forces that are used. Its volume went from 12.683 to 12.785 Å³ per atom, a change of 0.8%, and the furthest that an atom moved within the cell was 0.055 Å. The conventional cell is then a = 6.488, b = 10.087 and c = 10.425 Å, with α = 70.3°, β = 89.8° and γ = 84.6°.

The force constants come from moving each of the 50 atoms of the primitive cell by ±0.02 Å along three axes, in a supercell of 3400 atoms whose shortest repeat is 36.3 Å. On a mesh of 10×6×6 wave vectors, which avoids Γ, the frequencies reach 18.79 THz and average 8.11 THz. The lowest is 0.22 THz, so none is imaginary.

The mesh's modes are spread as follows, per atom of the crystal. Each mode is divided among the elements by their shares of its kinetic energy.

| Frequency (THz) | All | O | F | Mg | Zn | Sn |
| --- | --- | --- | --- | --- | --- | --- |
| 0.00 to 0.63 | 0.0021 | 0.0001 | 0.0006 | 0.0001 | 0.0006 | 0.0007 |
| 0.63 to 1.25 | 0.0352 | 0.0018 | 0.0067 | 0.0011 | 0.0079 | 0.0176 |
| 1.25 to 1.88 | 0.0944 | 0.0024 | 0.0166 | 0.0025 | 0.0211 | 0.0518 |
| 1.88 to 2.51 | 0.1187 | 0.0030 | 0.0250 | 0.0034 | 0.0303 | 0.0568 |
| 2.51 to 3.13 | 0.1327 | 0.0029 | 0.0339 | 0.0041 | 0.0473 | 0.0445 |
| 3.13 to 3.76 | 0.1498 | 0.0029 | 0.0595 | 0.0048 | 0.0506 | 0.0320 |
| 3.76 to 4.39 | 0.1863 | 0.0021 | 0.1060 | 0.0066 | 0.0523 | 0.0194 |
| 4.39 to 5.01 | 0.1877 | 0.0020 | 0.1173 | 0.0076 | 0.0463 | 0.0145 |
| 5.01 to 5.64 | 0.1808 | 0.0023 | 0.1106 | 0.0086 | 0.0465 | 0.0127 |
| 5.64 to 6.27 | 0.1643 | 0.0027 | 0.1082 | 0.0097 | 0.0334 | 0.0103 |
| 6.27 to 6.89 | 0.1426 | 0.0023 | 0.0939 | 0.0086 | 0.0283 | 0.0095 |
| 6.89 to 7.52 | 0.1386 | 0.0040 | 0.0985 | 0.0107 | 0.0195 | 0.0057 |
| 7.52 to 8.15 | 0.1229 | 0.0036 | 0.0873 | 0.0108 | 0.0174 | 0.0037 |
| 8.15 to 8.77 | 0.1237 | 0.0048 | 0.0900 | 0.0142 | 0.0123 | 0.0023 |
| 8.77 to 9.40 | 0.1397 | 0.0063 | 0.0970 | 0.0204 | 0.0137 | 0.0022 |
| 9.40 to 10.02 | 0.1238 | 0.0052 | 0.0858 | 0.0204 | 0.0109 | 0.0015 |
| 10.02 to 10.65 | 0.0961 | 0.0077 | 0.0656 | 0.0164 | 0.0050 | 0.0014 |
| 10.65 to 11.28 | 0.0920 | 0.0103 | 0.0561 | 0.0199 | 0.0038 | 0.0019 |
| 11.28 to 11.90 | 0.0762 | 0.0052 | 0.0488 | 0.0176 | 0.0033 | 0.0013 |
| 11.90 to 12.53 | 0.0904 | 0.0104 | 0.0502 | 0.0247 | 0.0041 | 0.0011 |
| 12.53 to 13.16 | 0.0972 | 0.0168 | 0.0544 | 0.0206 | 0.0040 | 0.0014 |
| 13.16 to 13.78 | 0.0717 | 0.0121 | 0.0438 | 0.0112 | 0.0038 | 0.0008 |
| 13.78 to 14.41 | 0.0866 | 0.0135 | 0.0549 | 0.0128 | 0.0042 | 0.0011 |
| 14.41 to 15.04 | 0.0778 | 0.0129 | 0.0500 | 0.0110 | 0.0027 | 0.0011 |
| 15.04 to 15.66 | 0.0836 | 0.0166 | 0.0517 | 0.0113 | 0.0028 | 0.0013 |
| 15.66 to 16.29 | 0.0746 | 0.0198 | 0.0411 | 0.0098 | 0.0025 | 0.0013 |
| 16.29 to 16.92 | 0.0407 | 0.0136 | 0.0171 | 0.0073 | 0.0017 | 0.0009 |
| 16.92 to 17.54 | 0.0101 | 0.0037 | 0.0038 | 0.0020 | 0.0004 | 0.0002 |
| 17.54 to 18.17 | 0.0204 | 0.0158 | 0.0024 | 0.0008 | 0.0011 | 0.0003 |
| 18.17 to 18.80 | 0.0396 | 0.0328 | 0.0035 | 0.0008 | 0.0019 | 0.0005 |

#### Heat capacity and entropy

With x = hν/kT, a mode adds k·x²eˣ/(eˣ − 1)² to the heat capacity, k[x/(eˣ − 1) − ln(1 − e⁻ˣ)] to the entropy, and hν/2 + kT ln(1 − e⁻ˣ) to the free energy. These are averaged over the mesh, and given per atom. The mean square frequency is 85.28 THz², which corresponds to a Debye temperature of (h/k)·√(5⟨ν²⟩/3) = 572 K.

| T (K) | Free energy (meV) | Energy (meV) | Entropy (k) | Cv (k) | Cv (J/(g K)) |
| --- | --- | --- | --- | --- | --- |
| 0 | 50.29 | 50.29 | 0.0000 | 0.0000 | 0.0000 |
| 30 | 50.23 | 50.45 | 0.0863 | 0.2046 | 0.0464 |
| 40 | 50.12 | 50.69 | 0.1649 | 0.3516 | 0.0797 |
| 50 | 49.94 | 51.06 | 0.2603 | 0.5109 | 0.1158 |
| 75 | 49.08 | 52.59 | 0.5433 | 0.9075 | 0.2057 |
| 100 | 47.58 | 54.94 | 0.8542 | 1.2616 | 0.2860 |
| 125 | 45.40 | 57.99 | 1.1688 | 1.5608 | 0.3538 |
| 150 | 42.55 | 61.63 | 1.4759 | 1.8066 | 0.4095 |
| 200 | 34.93 | 70.24 | 2.0485 | 2.1651 | 0.4908 |
| 250 | 24.99 | 80.10 | 2.5583 | 2.3967 | 0.5433 |
| 300 | 12.97 | 90.78 | 3.0097 | 2.5492 | 0.5778 |
| 350 | −0.88 | 102.00 | 3.4110 | 2.6529 | 0.6013 |
| 400 | −16.36 | 113.60 | 3.7702 | 2.7256 | 0.6178 |
| 450 | −33.32 | 125.46 | 4.0945 | 2.7783 | 0.6298 |
| 500 | −51.60 | 137.52 | 4.3893 | 2.8175 | 0.6386 |
| 600 | −91.72 | 162.04 | 4.9081 | 2.8704 | 0.6506 |
| 700 | −135.98 | 186.93 | 5.3532 | 2.9035 | 0.6581 |
| 800 | −183.82 | 212.05 | 5.7425 | 2.9255 | 0.6631 |
| 900 | −234.83 | 237.33 | 6.0880 | 2.9408 | 0.6666 |
| 1000 | −288.65 | 262.73 | 6.3984 | 2.9518 | 0.6691 |

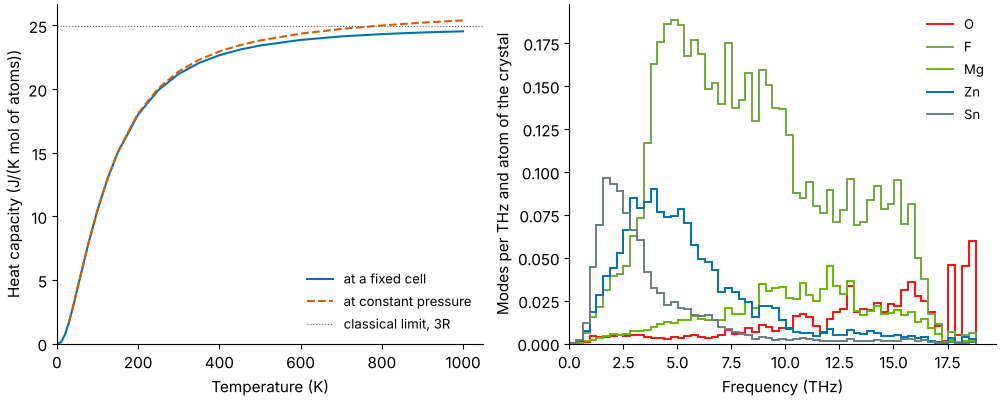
The lattice's heat capacity in S6 (left), and the density of the phonons from which it comes, divided among the elements by their shares of each mode's kinetic energy (right).

#### Stiffness

The cell was strained by ±0.6% in each of the six Voigt directions, with shears as engineering strains, and its atoms were relaxed each time. x, y and z are the Cartesian axes in which the conventional cell's unit vectors are a = (1.000, 0.000, 0.000), b = (0.095, 0.995, 0.000), c = (0.004, 0.338, 0.941). Stresses are in GPa, and positive in tension.

| Strain | xx | yy | zz | yz | xz | xy | Energy (meV/atom) | Largest shift (Å) |
| --- | --- | --- | --- | --- | --- | --- | --- | --- |
| +xx | 0.718 | 0.187 | 0.250 | 0.019 | −0.026 | −0.012 | 0.176 | 0.019 |
| −xx | −0.746 | −0.194 | −0.263 | −0.021 | 0.024 | 0.012 | 0.180 | 0.020 |
| +yy | 0.188 | 0.580 | 0.285 | −0.065 | −0.003 | 0.007 | 0.140 | 0.018 |
| −yy | −0.195 | −0.619 | −0.302 | 0.068 | 0.000 | −0.007 | 0.149 | 0.018 |
| +zz | 0.244 | 0.284 | 0.517 | −0.020 | −0.022 | −0.016 | 0.126 | 0.033 |
| −zz | −0.270 | −0.304 | −0.576 | 0.008 | 0.015 | 0.013 | 0.137 | 0.036 |
| +yz | 0.020 | −0.068 | −0.016 | 0.149 | 0.001 | 0.002 | 0.038 | 0.014 |
| −yz | −0.021 | 0.065 | 0.012 | −0.146 | −0.003 | −0.003 | 0.037 | 0.014 |
| +xz | −0.025 | −0.002 | −0.020 | 0.002 | 0.194 | 0.024 | 0.046 | 0.017 |
| −xz | 0.024 | 0.003 | 0.017 | −0.002 | −0.196 | −0.025 | 0.047 | 0.017 |
| +xy | −0.011 | 0.007 | −0.012 | 0.003 | 0.023 | 0.143 | 0.037 | 0.016 |
| −xy | 0.011 | −0.008 | 0.015 | −0.003 | −0.025 | −0.145 | 0.037 | 0.014 |

Each column of the stiffness is the difference between two such stresses over 0.012. So C₁₁ = (0.718 − (−0.746))/0.012 = 122.0 GPa. Making the matrix symmetric and giving it the relaxed structure's symmetry changes no entry by more than 0.1 GPa.

| C (GPa) | xx | yy | zz | yz | xz | xy |
| --- | --- | --- | --- | --- | --- | --- |
| xx | 122.0 | 31.8 | 42.8 | 3.4 | −4.1 | −1.9 |
| yy | 31.8 | 99.9 | 49.0 | −11.1 | −0.4 | 1.2 |
| zz | 42.8 | 49.0 | 91.1 | −2.3 | −3.1 | −2.3 |
| yz | 3.4 | −11.1 | −2.3 | 24.6 | 0.3 | 0.5 |
| xz | −4.1 | −0.4 | −3.1 | 0.3 | 32.5 | 4.0 |
| xy | −1.9 | 1.2 | −2.3 | 0.5 | 4.0 | 23.9 |

Its least eigenvalue is 21.4 GPa, so it resists every strain. Its inverse is the compliance S, and one over the sum of S's upper left nine entries is the static bulk modulus under even pressure, 61.3 GPa.

#### Grüneisen parameters

The force constants were calculated again in each of the twelve strained cells. A mode with eigenvector e and angular frequency ω then has γᵢ = −⟨e|∂D/∂εᵢ|e⟩/(2ω²) = −∂ln ω/∂εᵢ, where D is the dynamical matrix, and its volume parameter is the mean of γ along x, y and z. The optical modes at Γ are these. Modes within 0.005 THz share their mean. No separate long-range electric term is added to the phonons, so the splitting of longitudinal from transverse optical modes is missing at Γ and rough near it.

| Mode | THz | Mostly | γ xx | γ yy | γ zz | γ volume |
| --- | --- | --- | --- | --- | --- | --- |
| 4 | 1.22 | Sn 58% | 7.80 | 5.75 | −16.36 | −0.94 |
| 5 | 1.44 | Sn 54% | 1.00 | −1.58 | 0.17 | −0.13 |
| 6 | 1.61 | Sn 59% | 0.68 | 0.61 | 1.73 | 1.01 |
| 7 | 1.63 | Sn 71% | 1.85 | 1.94 | 1.16 | 1.65 |
| 8 | 1.87 | Sn 62% | 1.05 | 1.37 | 0.36 | 0.92 |
| 9 | 2.06 | Zn 50% | 1.78 | −0.25 | 3.48 | 1.67 |
| 10 | 2.14 | Sn 50% | 0.36 | −0.63 | 1.20 | 0.31 |
| 11 | 2.23 | Sn 39% | 0.69 | 1.59 | 1.88 | 1.39 |
| 12 | 2.32 | Sn 48% | 1.24 | 1.10 | 0.30 | 0.88 |
| 13 | 2.41 | Sn 53% | 0.76 | 1.29 | 1.47 | 1.17 |
| 14 | 2.55 | Zn 37% | 0.02 | 0.05 | −0.30 | −0.08 |
| 15 | 2.60 | Sn 49% | 1.10 | 0.99 | 0.74 | 0.94 |
| 16 | 2.66 | Zn 38% | 1.15 | 0.97 | 2.45 | 1.53 |
| 17 | 2.81 | Zn 40% | 1.02 | 1.43 | 1.57 | 1.34 |
| 18 | 2.95 | Sn 35% | 0.61 | 0.00 | 2.32 | 0.98 |
| 19 | 2.98 | Zn 39% | 0.05 | 0.49 | 1.06 | 0.53 |
| 20 | 3.06 | Zn 46% | 1.14 | 0.40 | 1.96 | 1.17 |
| 21 | 3.14 | Zn 49% | 0.37 | 1.61 | 1.97 | 1.32 |
| 22 | 3.34 | Zn 40% | 0.47 | 1.05 | 1.76 | 1.09 |
| 23 | 3.40 | Zn 35% | 0.32 | 1.62 | 2.08 | 1.34 |
| 24 | 3.53 | Zn 42% | 0.53 | 1.92 | 1.75 | 1.40 |
| 25 | 3.59 | F 58% | 0.13 | −0.16 | 0.76 | 0.25 |
| 26 | 3.65 | F 47% | 0.67 | 0.22 | 0.23 | 0.37 |
| 27 | 3.71 | F 51% | 0.34 | 1.29 | 2.61 | 1.41 |
| 28 | 3.76 | Zn 37% | 0.98 | 0.79 | 1.08 | 0.95 |
| 29 | 3.80 | F 57% | 0.48 | 0.57 | 1.56 | 0.87 |
| 30 | 3.90 | F 66% | −0.18 | 0.53 | 0.52 | 0.29 |
| 31 | 4.00 | F 56% | 0.53 | 0.47 | 1.68 | 0.89 |
| 32 | 4.12 | F 57% | −0.15 | 0.57 | 0.67 | 0.36 |
| 33 | 4.14 | F 66% | 0.00 | 0.93 | 1.16 | 0.70 |
| 34 | 4.20 | F 55% | −0.24 | 1.03 | 0.69 | 0.50 |
| 35 | 4.23 | F 55% | 0.45 | 1.04 | 1.18 | 0.89 |
| 36 | 4.30 | F 61% | 0.71 | 0.80 | 0.82 | 0.77 |
| 37 | 4.36 | F 62% | 0.07 | 1.21 | 0.79 | 0.69 |
| 38 | 4.41 | F 49% | 0.59 | 0.80 | 1.36 | 0.91 |
| 39 | 4.54 | F 68% | 0.29 | 1.77 | 0.95 | 1.00 |
| 40 | 4.59 | F 75% | −0.45 | 0.49 | 0.51 | 0.19 |
| 41 | 4.74 | F 66% | 0.73 | 0.73 | 0.82 | 0.76 |
| 42 | 4.77 | F 80% | 0.53 | 0.34 | 0.11 | 0.33 |
| 43 | 4.85 | F 67% | 0.62 | 0.60 | 0.57 | 0.60 |
| 44 | 4.89 | F 59% | 0.13 | 1.02 | 1.35 | 0.84 |
| 45 | 4.93 | F 67% | 0.41 | 0.33 | 0.82 | 0.52 |
| 46 | 5.01 | F 60% | 0.34 | 0.84 | 0.03 | 0.40 |
| 47 | 5.09 | F 61% | 0.15 | 0.11 | 1.48 | 0.58 |
| 48 | 5.12 | F 67% | 0.36 | 0.21 | −0.91 | −0.11 |
| 49 | 5.17 | F 66% | 0.70 | 0.43 | 1.51 | 0.88 |
| 50 | 5.25 | F 48% | −0.03 | 0.76 | 0.51 | 0.42 |
| 51 | 5.35 | F 63% | 0.23 | 1.57 | 0.80 | 0.87 |
| 52 | 5.41 | F 57% | 0.44 | 0.78 | 0.50 | 0.58 |
| 53 | 5.45 | F 58% | 0.52 | 0.35 | 1.97 | 0.94 |
| 54 | 5.53 | F 70% | 0.10 | 0.12 | 0.48 | 0.23 |
| 55 | 5.60 | F 49% | 0.88 | 0.79 | −0.15 | 0.51 |
| 56 | 5.76 | F 78% | 0.38 | 0.19 | 0.34 | 0.30 |
| 57 | 5.83 | F 71% | −0.01 | 0.57 | 0.41 | 0.32 |
| 58 | 5.92 | F 66% | 0.49 | 0.58 | 0.84 | 0.64 |
| 59 | 5.98 | F 71% | 0.38 | 0.78 | 0.66 | 0.61 |
| 60 | 6.01 | F 69% | −0.09 | 0.85 | −0.05 | 0.24 |
| 61 | 6.04 | F 69% | 0.33 | 0.81 | 0.54 | 0.56 |
| 62 | 6.12 | F 80% | 0.39 | 0.39 | 0.64 | 0.48 |
| 63 | 6.25 | Zn 45% | 0.16 | 0.71 | 1.03 | 0.63 |
| 64 | 6.28 | F 60% | 0.26 | 0.57 | 0.40 | 0.41 |
| 65 | 6.41 | F 80% | 0.28 | 0.37 | 1.01 | 0.55 |
| 66 | 6.45 | F 57% | 0.47 | 1.33 | −0.05 | 0.58 |
| 67 | 6.53 | F 59% | 0.81 | 1.12 | 0.89 | 0.94 |
| 68 | 6.71 | F 67% | 0.78 | 0.56 | 1.59 | 0.98 |
| 69 | 6.75 | F 55% | 0.74 | 0.75 | 0.80 | 0.76 |
| 70 | 6.93 | F 84% | 0.25 | 0.52 | 0.40 | 0.39 |
| 71 | 7.01 | F 57% | 0.36 | 0.54 | 0.42 | 0.44 |
| 72 | 7.13 | F 81% | 0.52 | 1.54 | 0.83 | 0.96 |
| 73 | 7.18 | F 77% | 0.70 | 0.66 | 0.63 | 0.66 |
| 74 | 7.26 | F 71% | 0.50 | 0.48 | 0.92 | 0.63 |
| 75 | 7.32 | F 71% | 0.70 | 0.77 | 0.96 | 0.81 |
| 76 | 7.43 | F 64% | 0.42 | 0.30 | 1.06 | 0.59 |
| 77 | 7.47 | F 82% | 0.65 | 0.30 | 0.87 | 0.60 |
| 78 | 7.49 | F 75% | 0.42 | 0.50 | 0.38 | 0.43 |
| 79 | 7.70 | F 47% | 0.28 | 0.35 | 0.19 | 0.27 |
| 80 | 7.77 | F 76% | 0.91 | 0.62 | 1.09 | 0.87 |
| 81 | 7.92 | F 75% | 0.74 | 0.49 | 0.99 | 0.74 |
| 82 | 7.97 | F 70% | 0.66 | 0.65 | 0.68 | 0.66 |
| 83 | 8.10 | F 75% | 0.59 | 0.79 | 0.71 | 0.70 |
| 84 | 8.24 | F 72% | 0.29 | 0.89 | 0.94 | 0.71 |
| 85 | 8.26 | F 67% | 0.24 | 0.33 | −0.90 | −0.11 |
| 86 | 8.35 | F 80% | 0.53 | 0.46 | −0.09 | 0.30 |
| 87 | 8.45 | F 69% | 0.36 | 0.63 | −0.54 | 0.15 |
| 88 | 8.59 | F 78% | 1.00 | 0.48 | 0.96 | 0.81 |
| 89 | 8.69 | F 73% | 1.16 | 1.30 | 0.46 | 0.98 |
| 90 | 8.83 | F 67% | 0.81 | 1.34 | 1.08 | 1.08 |
| 91 | 8.93 | F 73% | 0.78 | 1.07 | 0.12 | 0.66 |
| 92 | 9.05 | F 72% | 1.18 | 0.67 | 1.39 | 1.08 |
| 93 | 9.15 | F 55% | 1.18 | 1.27 | 2.16 | 1.54 |
| 94 | 9.31 | F 67% | 0.88 | 0.35 | 0.65 | 0.63 |
| 95 | 9.38 | F 69% | 0.68 | 0.63 | 1.14 | 0.82 |
| 96 | 9.47 | F 77% | 0.78 | 1.12 | 1.36 | 1.09 |
| 97 | 9.57 | F 66% | 0.92 | 0.73 | 0.20 | 0.62 |
| 98 | 9.65 | F 81% | 1.32 | 0.97 | 1.72 | 1.34 |
| 99 | 9.70 | F 67% | 1.34 | 0.92 | 1.60 | 1.29 |
| 100 | 9.73 | F 65% | 1.45 | 0.75 | 0.99 | 1.06 |
| 101 | 9.78 | F 72% | 0.58 | 1.11 | 1.04 | 0.91 |
| 102 | 9.94 | F 63% | 0.87 | 0.87 | 0.94 | 0.89 |
| 103 | 10.09 | F 80% | 1.06 | 0.69 | 0.81 | 0.85 |
| 104 | 10.23 | F 88% | 1.02 | 0.87 | 0.89 | 0.93 |
| 105 | 10.28 | F 84% | 0.77 | 0.88 | 0.64 | 0.77 |
| 106 | 10.45 | F 50% | 1.04 | 1.25 | 1.18 | 1.15 |
| 107 | 10.63 | F 39% | 0.67 | 0.76 | 0.93 | 0.79 |
| 108 | 10.74 | F 59% | 1.26 | 0.23 | 0.98 | 0.83 |
| 109 | 10.83 | F 54% | 0.19 | 0.68 | 0.53 | 0.47 |
| 110 | 10.99 | F 54% | 1.56 | 1.05 | 1.13 | 1.25 |
| 111 | 11.18 | F 71% | 1.15 | 0.92 | 0.69 | 0.92 |
| 112 | 11.32 | F 63% | 2.23 | 1.24 | 0.77 | 1.41 |
| 113 | 11.46 | F 60% | 0.72 | 0.57 | 1.40 | 0.89 |
| 114 | 11.71 | F 62% | 1.19 | 0.72 | 1.00 | 0.97 |
| 115 | 11.84 | F 56% | 1.17 | 1.10 | 1.98 | 1.42 |
| 116 | 12.00 | F 55% | 1.22 | 0.91 | 1.30 | 1.14 |
| 117 | 12.06 | F 68% | 4.11 | 0.34 | 0.62 | 1.69 |
| 118 | 12.19 | Mg 50% | 0.64 | 0.60 | 0.56 | 0.60 |
| 119 | 12.38 | F 59% | 1.68 | 0.88 | 0.86 | 1.14 |
| 120 | 12.51 | F 44% | 0.78 | 0.41 | 1.53 | 0.91 |
| 121 | 12.66 | F 43% | 1.72 | 0.48 | 0.34 | 0.85 |
| 122 | 12.79 | F 65% | 1.90 | 0.96 | 1.14 | 1.34 |
| 123 | 12.95 | F 53% | 1.02 | 1.01 | 0.96 | 1.00 |
| 124 | 13.02 | F 70% | 1.85 | 0.81 | 0.67 | 1.11 |
| 125 | 13.15 | F 61% | 1.23 | 0.60 | 1.12 | 0.98 |
| 126 | 13.23 | F 55% | 1.46 | 0.36 | 0.25 | 0.69 |
| 127 | 13.36 | F 67% | 1.92 | 0.50 | 0.36 | 0.93 |
| 128 | 13.49 | F 55% | 0.64 | 0.47 | 0.68 | 0.60 |
| 129 | 13.58 | F 71% | 1.63 | 1.00 | −0.02 | 0.87 |
| 130 | 13.76 | F 50% | 1.19 | 0.91 | 0.65 | 0.92 |
| 131 | 13.87 | F 66% | 1.45 | 0.76 | 0.27 | 0.83 |
| 132 | 14.06 | F 63% | 0.85 | 0.68 | 0.39 | 0.64 |
| 133 | 14.08 | F 72% | 1.73 | 0.71 | 0.50 | 0.98 |
| 134 | 14.20 | F 55% | 0.90 | 1.52 | 0.80 | 1.07 |
| 135 | 14.27 | F 72% | 1.07 | 0.51 | 0.45 | 0.68 |
| 136 | 14.79 | F 71% | 0.25 | 0.84 | 0.45 | 0.51 |
| 137 | 14.87 | F 58% | 0.66 | 0.64 | 0.77 | 0.69 |
| 138 | 15.04 | F 81% | 1.04 | 0.95 | 0.41 | 0.80 |
| 139 | 15.21 | F 74% | 0.67 | 1.05 | 0.88 | 0.86 |
| 140 | 15.35 | F 74% | 1.03 | 0.67 | 0.52 | 0.74 |
| 141 | 15.49 | F 43% | 0.11 | 1.49 | 0.33 | 0.64 |
| 142 | 15.70 | F 69% | 0.90 | 0.84 | 0.59 | 0.78 |
| 143 | 15.86 | O 43% | 0.44 | 0.65 | 0.98 | 0.69 |
| 144 | 15.97 | F 59% | 0.59 | 1.15 | 0.42 | 0.72 |
| 145 | 16.09 | F 50% | 0.55 | 0.75 | 0.92 | 0.74 |
| 146 | 16.32 | F 44% | 0.12 | 0.69 | 0.82 | 0.54 |
| 147 | 16.64 | O 49% | 0.58 | 1.10 | 0.70 | 0.79 |
| 148 | 17.59 | O 83% | 0.92 | 0.45 | 0.47 | 0.61 |
| 149 | 18.16 | O 82% | 0.35 | 0.42 | 0.44 | 0.40 |
| 150 | 18.46 | O 86% | 0.07 | 0.36 | 0.60 | 0.34 |

Over the whole mesh, with the branches numbered by frequency at each wave vector:

| Branch | Range (THz) | Mean γ | Its standard deviation | Heat capacity at 300 K (k) | Mostly |
| --- | --- | --- | --- | --- | --- |
| 1 | 0.22 to 1.20 | 0.21 | 2.36 | 0.998 | Sn 51% |
| 2 | 0.31 to 1.43 | 1.66 | 1.05 | 0.997 | Sn 51% |
| 3 | 0.51 to 1.62 | 1.10 | 1.03 | 0.996 | Sn 55% |
| 4 | 1.22 to 1.69 | 1.31 | 1.14 | 0.995 | Sn 54% |
| 5 | 1.38 to 1.79 | 1.57 | 0.79 | 0.994 | Sn 54% |
| 6 | 1.50 to 1.88 | 1.66 | 0.73 | 0.994 | Sn 53% |
| 7 | 1.66 to 2.09 | 1.32 | 0.56 | 0.993 | Sn 55% |
| 8 | 1.78 to 2.18 | 1.31 | 0.54 | 0.992 | Sn 54% |
| 9 | 1.93 to 2.27 | 1.34 | 0.57 | 0.991 | Sn 45% |
| 10 | 2.01 to 2.35 | 1.20 | 0.47 | 0.990 | Sn 47% |
| 11 | 2.13 to 2.43 | 1.15 | 0.39 | 0.989 | Sn 47% |
| 12 | 2.26 to 2.49 | 1.33 | 0.39 | 0.988 | Sn 45% |
| 13 | 2.37 to 2.64 | 1.28 | 0.32 | 0.987 | Sn 46% |
| 14 | 2.46 to 2.76 | 1.08 | 0.34 | 0.985 | Sn 39% |
| 15 | 2.58 to 2.85 | 1.17 | 0.38 | 0.984 | Zn 36% |
| 16 | 2.67 to 2.93 | 1.12 | 0.28 | 0.983 | Zn 36% |
| 17 | 2.75 to 3.04 | 1.06 | 0.32 | 0.982 | Zn 37% |
| 18 | 2.87 to 3.08 | 0.92 | 0.26 | 0.981 | Zn 37% |
| 19 | 2.96 to 3.20 | 0.99 | 0.26 | 0.980 | Zn 39% |
| 20 | 3.03 to 3.28 | 0.93 | 0.30 | 0.979 | Zn 36% |
| 21 | 3.15 to 3.35 | 0.90 | 0.28 | 0.978 | Zn 35% |
| 22 | 3.23 to 3.43 | 0.91 | 0.27 | 0.977 | Zn 34% |
| 23 | 3.33 to 3.51 | 0.86 | 0.28 | 0.975 | F 36% |
| 24 | 3.42 to 3.60 | 0.87 | 0.27 | 0.974 | F 42% |
| 25 | 3.51 to 3.67 | 0.81 | 0.26 | 0.973 | F 48% |
| 26 | 3.60 to 3.76 | 0.83 | 0.27 | 0.972 | F 48% |
| 27 | 3.68 to 3.80 | 0.87 | 0.25 | 0.971 | F 51% |
| 28 | 3.75 to 3.88 | 0.80 | 0.24 | 0.970 | F 54% |
| 29 | 3.81 to 3.97 | 0.75 | 0.18 | 0.969 | F 53% |
| 30 | 3.85 to 4.03 | 0.67 | 0.19 | 0.968 | F 55% |
| 31 | 3.95 to 4.10 | 0.65 | 0.20 | 0.966 | F 56% |
| 32 | 4.03 to 4.15 | 0.71 | 0.23 | 0.965 | F 56% |
| 33 | 4.06 to 4.20 | 0.61 | 0.18 | 0.964 | F 61% |
| 34 | 4.13 to 4.28 | 0.68 | 0.15 | 0.963 | F 59% |
| 35 | 4.19 to 4.35 | 0.71 | 0.15 | 0.962 | F 60% |
| 36 | 4.28 to 4.42 | 0.68 | 0.16 | 0.961 | F 60% |
| 37 | 4.35 to 4.47 | 0.67 | 0.19 | 0.959 | F 61% |
| 38 | 4.41 to 4.56 | 0.61 | 0.18 | 0.958 | F 62% |
| 39 | 4.49 to 4.63 | 0.58 | 0.18 | 0.957 | F 63% |
| 40 | 4.55 to 4.69 | 0.53 | 0.18 | 0.956 | F 65% |
| 41 | 4.61 to 4.76 | 0.64 | 0.17 | 0.954 | F 63% |
| 42 | 4.67 to 4.80 | 0.62 | 0.17 | 0.953 | F 63% |
| 43 | 4.75 to 4.87 | 0.60 | 0.19 | 0.952 | F 61% |
| 44 | 4.80 to 4.95 | 0.55 | 0.19 | 0.951 | F 62% |
| 45 | 4.86 to 5.03 | 0.57 | 0.17 | 0.949 | F 63% |
| 46 | 4.93 to 5.12 | 0.65 | 0.19 | 0.948 | F 61% |
| 47 | 5.05 to 5.17 | 0.52 | 0.17 | 0.946 | F 63% |
| 48 | 5.09 to 5.25 | 0.52 | 0.19 | 0.945 | F 63% |
| 49 | 5.18 to 5.30 | 0.62 | 0.20 | 0.944 | F 62% |
| 50 | 5.24 to 5.35 | 0.62 | 0.20 | 0.942 | F 59% |
| 51 | 5.30 to 5.42 | 0.58 | 0.17 | 0.941 | F 59% |
| 52 | 5.36 to 5.52 | 0.56 | 0.18 | 0.939 | F 61% |
| 53 | 5.44 to 5.56 | 0.49 | 0.16 | 0.938 | F 62% |
| 54 | 5.51 to 5.64 | 0.49 | 0.14 | 0.936 | F 61% |
| 55 | 5.58 to 5.71 | 0.52 | 0.15 | 0.935 | F 62% |
| 56 | 5.64 to 5.78 | 0.46 | 0.14 | 0.933 | F 66% |
| 57 | 5.72 to 5.87 | 0.46 | 0.13 | 0.931 | F 65% |
| 58 | 5.80 to 5.95 | 0.53 | 0.13 | 0.930 | F 66% |
| 59 | 5.85 to 6.01 | 0.50 | 0.14 | 0.928 | F 65% |
| 60 | 5.95 to 6.08 | 0.51 | 0.14 | 0.926 | F 67% |
| 61 | 6.02 to 6.16 | 0.54 | 0.12 | 0.924 | F 68% |
| 62 | 6.09 to 6.26 | 0.55 | 0.13 | 0.922 | F 66% |
| 63 | 6.15 to 6.38 | 0.57 | 0.12 | 0.920 | F 64% |
| 64 | 6.22 to 6.43 | 0.63 | 0.11 | 0.919 | F 65% |
| 65 | 6.34 to 6.50 | 0.60 | 0.12 | 0.916 | F 65% |
| 66 | 6.43 to 6.60 | 0.66 | 0.11 | 0.914 | F 65% |
| 67 | 6.54 to 6.70 | 0.63 | 0.12 | 0.912 | F 67% |
| 68 | 6.61 to 6.77 | 0.64 | 0.15 | 0.910 | F 67% |
| 69 | 6.67 to 6.86 | 0.69 | 0.15 | 0.908 | F 67% |
| 70 | 6.78 to 6.99 | 0.65 | 0.14 | 0.905 | F 69% |
| 71 | 6.91 to 7.08 | 0.62 | 0.11 | 0.902 | F 67% |
| 72 | 6.99 to 7.17 | 0.73 | 0.13 | 0.899 | F 71% |
| 73 | 7.10 to 7.27 | 0.70 | 0.15 | 0.897 | F 74% |
| 74 | 7.19 to 7.34 | 0.66 | 0.16 | 0.895 | F 72% |
| 75 | 7.28 to 7.43 | 0.62 | 0.16 | 0.893 | F 71% |
| 76 | 7.31 to 7.48 | 0.69 | 0.14 | 0.891 | F 72% |
| 77 | 7.41 to 7.61 | 0.64 | 0.13 | 0.888 | F 72% |
| 78 | 7.52 to 7.72 | 0.64 | 0.14 | 0.885 | F 69% |
| 79 | 7.63 to 7.79 | 0.56 | 0.17 | 0.882 | F 68% |
| 80 | 7.73 to 7.91 | 0.65 | 0.14 | 0.879 | F 71% |
| 81 | 7.84 to 8.00 | 0.65 | 0.15 | 0.876 | F 72% |
| 82 | 7.93 to 8.10 | 0.63 | 0.18 | 0.874 | F 73% |
| 83 | 8.03 to 8.19 | 0.76 | 0.16 | 0.871 | F 72% |
| 84 | 8.15 to 8.30 | 0.69 | 0.20 | 0.867 | F 70% |
| 85 | 8.22 to 8.37 | 0.78 | 0.24 | 0.865 | F 71% |
| 86 | 8.29 to 8.48 | 0.76 | 0.26 | 0.863 | F 73% |
| 87 | 8.40 to 8.62 | 0.77 | 0.23 | 0.859 | F 74% |
| 88 | 8.47 to 8.77 | 0.76 | 0.24 | 0.855 | F 74% |
| 89 | 8.57 to 8.83 | 0.81 | 0.25 | 0.853 | F 74% |
| 90 | 8.66 to 8.95 | 0.86 | 0.30 | 0.849 | F 69% |
| 91 | 8.78 to 9.05 | 0.86 | 0.29 | 0.846 | F 69% |
| 92 | 8.85 to 9.13 | 0.95 | 0.28 | 0.844 | F 68% |
| 93 | 8.97 to 9.23 | 0.92 | 0.23 | 0.841 | F 69% |
| 94 | 9.01 to 9.35 | 1.00 | 0.21 | 0.838 | F 70% |
| 95 | 9.12 to 9.40 | 0.91 | 0.20 | 0.835 | F 72% |
| 96 | 9.19 to 9.51 | 0.89 | 0.18 | 0.832 | F 69% |
| 97 | 9.26 to 9.61 | 0.96 | 0.16 | 0.830 | F 66% |
| 98 | 9.37 to 9.72 | 1.02 | 0.15 | 0.827 | F 70% |
| 99 | 9.46 to 9.79 | 0.88 | 0.17 | 0.824 | F 69% |
| 100 | 9.58 to 9.87 | 0.87 | 0.16 | 0.820 | F 67% |
| 101 | 9.73 to 10.01 | 0.89 | 0.17 | 0.817 | F 72% |
| 102 | 9.83 to 10.08 | 0.86 | 0.17 | 0.813 | F 71% |
| 103 | 9.96 to 10.20 | 0.84 | 0.13 | 0.809 | F 73% |
| 104 | 10.03 to 10.34 | 0.98 | 0.17 | 0.806 | F 75% |
| 105 | 10.13 to 10.49 | 0.87 | 0.13 | 0.802 | F 72% |
| 106 | 10.30 to 10.61 | 0.86 | 0.16 | 0.797 | F 62% |
| 107 | 10.37 to 10.81 | 0.82 | 0.16 | 0.792 | F 56% |
| 108 | 10.51 to 10.92 | 0.88 | 0.15 | 0.786 | F 57% |
| 109 | 10.76 to 11.08 | 0.96 | 0.18 | 0.781 | F 62% |
| 110 | 10.85 to 11.21 | 0.95 | 0.15 | 0.778 | F 61% |
| 111 | 10.91 to 11.28 | 0.98 | 0.20 | 0.773 | F 66% |
| 112 | 11.06 to 11.40 | 1.13 | 0.18 | 0.770 | F 64% |
| 113 | 11.31 to 11.63 | 1.01 | 0.18 | 0.762 | F 67% |
| 114 | 11.47 to 11.82 | 1.10 | 0.16 | 0.756 | F 63% |
| 115 | 11.67 to 11.96 | 1.05 | 0.17 | 0.750 | F 63% |
| 116 | 11.81 to 12.01 | 1.22 | 0.20 | 0.745 | F 59% |
| 117 | 11.93 to 12.10 | 1.09 | 0.18 | 0.741 | F 58% |
| 118 | 12.06 to 12.25 | 0.95 | 0.14 | 0.736 | F 54% |
| 119 | 12.20 to 12.45 | 0.91 | 0.13 | 0.730 | F 53% |
| 120 | 12.35 to 12.58 | 0.90 | 0.19 | 0.725 | F 56% |
| 121 | 12.48 to 12.77 | 0.95 | 0.16 | 0.720 | F 58% |
| 122 | 12.62 to 12.87 | 1.02 | 0.12 | 0.715 | F 60% |
| 123 | 12.80 to 13.02 | 0.78 | 0.17 | 0.708 | F 54% |
| 124 | 12.91 to 13.11 | 0.84 | 0.14 | 0.705 | F 52% |
| 125 | 13.06 to 13.22 | 0.92 | 0.11 | 0.701 | F 58% |
| 126 | 13.14 to 13.48 | 0.86 | 0.10 | 0.695 | F 59% |
| 127 | 13.34 to 13.58 | 0.89 | 0.09 | 0.689 | F 60% |
| 128 | 13.47 to 13.77 | 0.92 | 0.10 | 0.683 | F 62% |
| 129 | 13.61 to 14.06 | 0.91 | 0.11 | 0.675 | F 65% |
| 130 | 13.78 to 14.14 | 0.88 | 0.08 | 0.670 | F 63% |
| 131 | 13.91 to 14.30 | 0.89 | 0.09 | 0.665 | F 64% |
| 132 | 14.03 to 14.43 | 0.87 | 0.11 | 0.660 | F 63% |
| 133 | 14.14 to 14.60 | 0.86 | 0.12 | 0.654 | F 65% |
| 134 | 14.26 to 14.75 | 0.87 | 0.14 | 0.649 | F 66% |
| 135 | 14.30 to 14.90 | 0.77 | 0.18 | 0.643 | F 63% |
| 136 | 14.70 to 15.01 | 0.81 | 0.11 | 0.637 | F 63% |
| 137 | 14.85 to 15.21 | 0.82 | 0.11 | 0.631 | F 64% |
| 138 | 15.00 to 15.30 | 0.80 | 0.12 | 0.626 | F 67% |
| 139 | 15.13 to 15.42 | 0.81 | 0.13 | 0.622 | F 65% |
| 140 | 15.32 to 15.55 | 0.71 | 0.08 | 0.615 | F 57% |
| 141 | 15.53 to 15.77 | 0.72 | 0.08 | 0.609 | F 55% |
| 142 | 15.68 to 15.85 | 0.75 | 0.10 | 0.603 | F 57% |
| 143 | 15.83 to 16.01 | 0.72 | 0.06 | 0.598 | F 58% |
| 144 | 15.95 to 16.25 | 0.67 | 0.05 | 0.593 | F 56% |
| 145 | 16.09 to 16.53 | 0.69 | 0.10 | 0.584 | F 46% |
| 146 | 16.32 to 16.75 | 0.66 | 0.06 | 0.576 | F 41% |
| 147 | 16.61 to 17.43 | 0.69 | 0.08 | 0.561 | F 38% |
| 148 | 17.60 to 17.99 | 0.43 | 0.15 | 0.532 | O 77% |
| 149 | 18.16 to 18.52 | 0.53 | 0.13 | 0.510 | O 80% |
| 150 | 18.47 to 18.79 | 0.34 | 0.04 | 0.500 | O 86% |

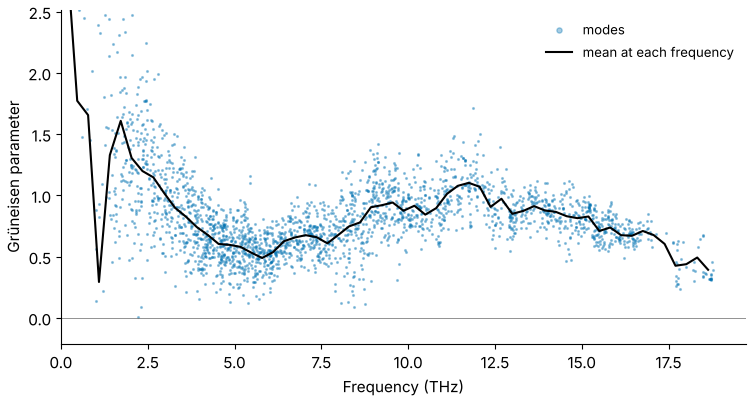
The volume Grüneisen parameters of 2,500 modes of S6 picked at random from the mesh, of which 25 lie outside the plot. A positive one softens as the crystal swells. Modes with a negative one hold 0.7% of the heat capacity at 300 K.

#### Expansion to first order

Warming at a fixed cell builds up a thermal pressure, positive in compression, whose slope with temperature is Σ c·γᵢ/V over the modes, where c is a mode's heat capacity. Letting the cell yield turns that into α = S·Σ c·γ/V. At 300 K, Cv = 2.5492 k per atom and V = 12.785 Å³ per atom, so Cv/V = 2.7530 MPa/K.

| Direction | γ, weighted by heat capacity | Thermal pressure's slope (MPa/K) | α (10⁻⁶/K) |
| --- | --- | --- | --- |
| xx | 0.793 | 2.182 | 9.70 |
| yy | 0.788 | 2.169 | 11.07 |
| zz | 0.856 | 2.357 | 15.91 |
| yz | −0.016 | −0.043 | 3.08 |
| xz | 0.064 | 0.175 | 7.08 |
| xy | 0.076 | 0.209 | 9.24 |

The first three add up to a volume coefficient of 36.7×10⁻⁶/K, and the shears are engineering strains. The tensor's principal values are 5.4, 12.2, 19.1×10⁻⁶/K. Zero-point motion alone swells the static cell by 0.80% in volume. The heat capacity at constant pressure adds T·V·α·C·α, which is 0.0238 k per atom at 300 K.

| T (K) | γ = αBV/Cv | α along a (10⁻⁶/K) | along b | along c | α volume | Volume over the static one (%) | Cp (J/(K mol of atoms)) |
| --- | --- | --- | --- | --- | --- | --- | --- |
| 30 | 1.135 | 2.14 | 1.67 | 0.66 | 4.09 | 0.803 | 1.702 |
| 40 | 1.061 | 2.43 | 2.30 | 2.38 | 6.57 | 0.809 | 2.925 |
| 50 | 0.995 | 2.59 | 2.97 | 4.07 | 8.96 | 0.816 | 4.251 |
| 75 | 0.898 | 3.16 | 4.65 | 7.50 | 14.36 | 0.846 | 7.554 |
| 100 | 0.858 | 4.07 | 6.18 | 9.98 | 19.08 | 0.888 | 10.509 |
| 125 | 0.841 | 5.12 | 7.49 | 11.77 | 23.12 | 0.940 | 13.012 |
| 150 | 0.832 | 6.14 | 8.57 | 13.09 | 26.48 | 1.003 | 15.075 |
| 200 | 0.823 | 7.79 | 10.18 | 14.79 | 31.41 | 1.148 | 18.100 |
| 250 | 0.819 | 8.93 | 11.24 | 15.77 | 34.59 | 1.314 | 20.075 |
| 300 | 0.817 | 9.70 | 11.94 | 16.38 | 36.69 | 1.492 | 21.394 |
| 350 | 0.815 | 10.23 | 12.42 | 16.78 | 38.10 | 1.680 | 22.306 |
| 400 | 0.814 | 10.61 | 12.75 | 17.05 | 39.09 | 1.873 | 22.961 |
| 450 | 0.813 | 10.88 | 13.00 | 17.24 | 39.81 | 2.070 | 23.448 |
| 500 | 0.813 | 11.08 | 13.18 | 17.38 | 40.34 | 2.271 | 23.822 |
| 600 | 0.812 | 11.36 | 13.43 | 17.57 | 41.06 | 2.678 | 24.358 |
| 700 | 0.811 | 11.53 | 13.58 | 17.68 | 41.51 | 3.091 | 24.728 |
| 800 | 0.811 | 11.65 | 13.68 | 17.76 | 41.81 | 3.508 | 25.003 |
| 900 | 0.811 | 11.73 | 13.75 | 17.81 | 42.02 | 3.927 | 25.223 |
| 1000 | 0.811 | 11.79 | 13.80 | 17.85 | 42.17 | 4.348 | 25.406 |

Under 30 K the mesh is too coarse for the few modes that count.

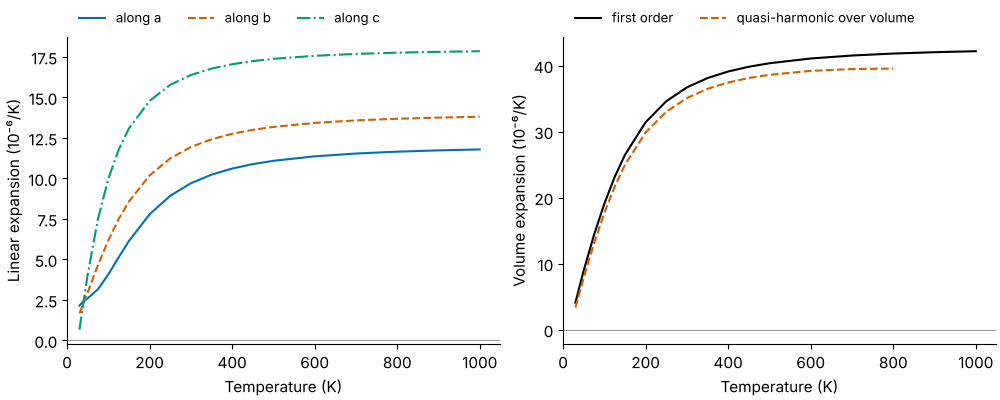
The coefficients of thermal expansion of S6, along the conventional cell's axes to first order (left) and of its volume (right). The quasi-harmonic curve ends where its least free energy leaves the volumes in the fit, or at 1,000 K.

#### The quasi-harmonic approximation over volume

At each of these volumes the cell's shape and the atoms were relaxed in the static potential, and the phonons were calculated again. Energies are in meV per atom, the static one being measured from the static minimum.

| Change (%) | Volume (Å³/atom) | Static energy | Static pressure (GPa) | Lowest mode (THz) | Mean (THz) | Phonons' free energy at 0 K | 300 K | 600 K | 900 K | In the fit |
| --- | --- | --- | --- | --- | --- | --- | --- | --- | --- | --- |
| −3.5 | 12.337 | 3.35 | 2.521 | 0.26 | 8.352 | 51.81 | 15.64 | −87.00 | −227.91 | yes |
| −2.0 | 12.529 | 1.04 | 1.351 | 0.25 | 8.243 | 51.14 | 14.53 | −88.94 | −230.75 | yes |
| −1.0 | 12.657 | 0.25 | 0.643 | 0.24 | 8.173 | 50.70 | 13.74 | −90.35 | −232.80 | yes |
| 0.0 | 12.785 | 0.00 | 0.000 | 0.23 | 8.107 | 50.29 | 12.97 | −91.72 | −234.83 | yes |
| 1.0 | 12.913 | 0.24 | −0.582 | 0.20 | 8.047 | 49.92 | 12.28 | −92.96 | −236.64 | yes |
| 2.0 | 13.040 | 0.91 | −1.106 | 0.15 | 7.993 | 49.59 | 11.68 | −94.04 | −238.22 | yes |
| 3.5 | 13.232 | 2.67 | −1.821 | 0.11 | 7.914 | 49.10 | 10.74 | −95.73 | −240.70 | yes |
| 5.0 | 13.424 | 5.21 | −2.420 | 0.05 | 7.847 | 48.68 | 9.91 | −97.24 | −242.92 | no |
| 7.0 | 13.680 | 9.60 | −3.033 | 0.03i | 7.776 | 48.24 | 8.88 | −99.15 | −245.74 | no |
| 9.5 | 13.999 | 16.26 | −3.638 | 0.09i | 7.701 | 47.77 | 8.03 | −100.67 | −247.98 | no |

Modes that are imaginary or under 0.1 THz are left out of the sums, and take their entropy with them. So the fit uses the longest run of volumes round the static one in which a real lowest mode keeps a third of its frequency, the share that is left out changes by under 0.05%, the cell relaxed, and the results lie on smooth curves.

The static energy is fitted by a third-order Birch–Murnaghan curve, which gives the calculated pressures within 0.02 GPa, and the phonons' free energy by a parabola, which misses it at 300 K by at most 0.052 meV per atom. Their sum F is least at the equilibrium volume. There B = V·∂²F/∂V², α = (∂s/∂V)/B with s the entropy, and Cp = Cv + T·V·B·α².

| T (K) | Volume (Å³/atom) | B (GPa) | α volume (10⁻⁶/K) | The same to first order | Cp (J/(K mol of atoms)) |
| --- | --- | --- | --- | --- | --- |
| 0 | 12.8853 | 60.4 | 0.0 | 0.0 | 0.000 |
| 50 | 12.8870 | 60.3 | 7.9 | 9.0 | 4.286 |
| 75 | 12.8904 | 60.1 | 13.1 | 14.4 | 7.604 |
| 100 | 12.8953 | 59.9 | 17.7 | 19.1 | 10.570 |
| 125 | 12.9018 | 59.7 | 21.7 | 23.1 | 13.079 |
| 150 | 12.9092 | 59.5 | 25.0 | 26.5 | 15.143 |
| 200 | 12.9271 | 59.0 | 29.8 | 31.4 | 18.161 |
| 250 | 12.9475 | 58.5 | 33.0 | 34.6 | 20.123 |
| 300 | 12.9696 | 58.0 | 35.1 | 36.7 | 21.428 |
| 350 | 12.9929 | 57.5 | 36.5 | 38.1 | 22.325 |
| 400 | 13.0168 | 57.1 | 37.4 | 39.1 | 22.966 |
| 450 | 13.0414 | 56.6 | 38.1 | 39.8 | 23.438 |
| 500 | 13.0665 | 56.1 | 38.6 | 40.3 | 23.798 |
| 600 | 13.1175 | 55.3 | 39.2 | 41.1 | 24.305 |
| 700 | 13.1692 | 54.5 | 39.5 | 41.5 | 24.644 |
| 800 | 13.2213 | 53.7 | 39.5 | 41.8 | 24.886 |

By 900 K the least free energy has left the volumes in the fit, and no value is given.

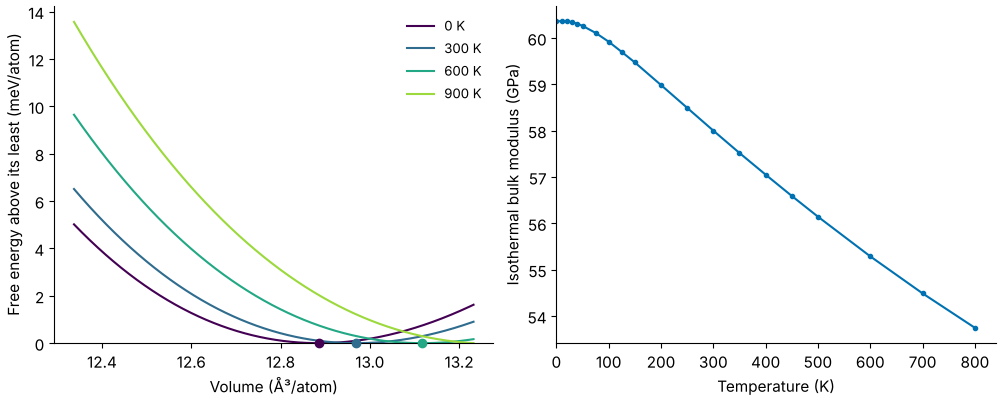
The fitted quasi-harmonic free energy of S6 against volume, each curve measured from its own lowest value, with a dot on each minimum that lies inside the range (left). The bulk modulus is the curvature at the minimum (right).

#### Error bars

The first-order calculation was repeated with a supercell of 1500 atoms, a mesh of 6×4×4 and strains of ±1.0%. Its lowest mode is 0.42 THz. At 300 K the two runs give the following.

| Run | α along a (10⁻⁶/K) | along b | along c | α volume | γ = αBV/Cv | Static B (GPa) | Cp (J/(K mol of atoms)) | Entropy (J/(K mol of atoms)) |
| --- | --- | --- | --- | --- | --- | --- | --- | --- |
| Main | 9.70 | 11.94 | 16.38 | 36.69 | 0.82 | 61.28 | 21.39 | 25.02 |
| Repeated | 9.68 | 13.05 | 15.25 | 35.90 | 0.80 | 61.46 | 21.39 | 25.03 |

The fit over volume was repeated without an outer volume.

| Fit | B (GPa) | α volume (10⁻⁶/K) |
| --- | --- | --- |
| All volumes | 58.00 | 35.07 |
| Without the smallest | 59.79 | 33.74 |
| Without the largest | 57.56 | 36.10 |

| Value | Source | Arithmetic | Change |
| --- | --- | --- | --- |
| Volume expansion, first order (10⁻⁶/K) | supercell, mesh and strain | 35.90 − 36.69 | −0.79 |
| Volume expansion, first order (10⁻⁶/K) | the two theories | 35.07 − 36.69 | −1.62 |
| Volume expansion, quasi-harmonic over volume (10⁻⁶/K) | the two theories | 36.69 − 35.07 | 1.62 |
| Volume expansion, quasi-harmonic over volume (10⁻⁶/K) | the fit's range | 33.74 − 35.07 | −1.33 |
| Grüneisen parameter, αBV/Cv | supercell, mesh and strain | 0.80 − 0.82 | −0.02 |
| Grüneisen parameter, αBV/Cv | the two theories | −1.62 × 0.0223, which is BV/Cv in 10⁶ K | −0.04 |
| Cp (J/(K mol of atoms)) | supercell, mesh and strain | 21.39 − 21.39 | 0.00 |
| Cp (J/(K mol of atoms)) | the expansion's bar | 2 × 1.80/36.69 × 0.20, which is Cp − Cv | 0.02 |
| Vibrational entropy (J/(K mol of atoms)) | supercell, mesh and strain | 25.03 − 25.02 | 0.01 |
| Static bulk modulus (GPa) | supercell, mesh and strain | 61.46 − 61.28 | 0.18 |
| Bulk modulus, quasi-harmonic over volume (GPa) | the fit's range | 59.79 − 58.00 | 1.79 |

A value's bar is the root of the sum of the squares of its changes, and at least one in the last place that is printed.

### The polymorph's values

| At 300 K | Value | Error bar | The bar covers |
| --- | --- | --- | --- |
| Volume expansion, first order (10⁻⁶/K) | 36.7 | ±1.8 | supercell, mesh and strain; the two theories |
| Volume expansion, quasi-harmonic over volume (10⁻⁶/K) | 35.1 | ±2.1 | the two theories; the fit's range |
| Grüneisen parameter, αBV/Cv | 0.82 | ±0.04 | supercell, mesh and strain; the two theories |
| Cp (J/(K mol of atoms)) | 21.39 | ±0.02 | supercell, mesh and strain; the expansion's bar |
| Vibrational entropy (J/(K mol of atoms)) | 25.02 | ±0.01 | supercell, mesh and strain |
| Static bulk modulus (GPa) | 61.3 | ±0.2 | supercell, mesh and strain |
| Bulk modulus, quasi-harmonic over volume (GPa) | 58.0 | ±1.8 | the fit's range |
| Cp (J/(g K)) | 0.583 | ±0.001 | supercell, mesh and strain; the expansion's bar |
| Debye temperature of the hot limit, from the mean square frequency (K) | 572 | not calculated | nothing |

The linear expansion of S6 at 300 K, to first order and in 10⁻⁶/K, is:

| Run | Along a | Along b | Along c | Least principal value | Middle | Greatest |
| --- | --- | --- | --- | --- | --- | --- |
| Main | 9.7 | 11.9 | 16.4 | 5.4 | 12.2 | 19.1 |
| Repeated with other settings | 9.7 | 13.1 | 15.2 | 5.7 | 11.0 | 19.2 |

As a test, six supercells were drawn from the harmonic phonons' own distribution of displacements, with zero-point motion. This is the rms force that the harmonic constants miss in them, as a share of the whole, at the first of 100, 300 and 600 K where it passes 40%. The test's supercell is smaller than the phonons', and has harmonic constants of its own. A large share need not shift an element's mean frequency much.

| T (K) | All atoms of S6 | O | F | Mg | Zn | Sn |
| --- | --- | --- | --- | --- | --- | --- |
| 300 | 36% | 26% | 35% | 32% | 39% | 44% |
| 600 | 53% | 33% | 53% | 39% | 53% | 65% |

No bar covers anharmonicity beyond the quasi-harmonic level or the functional's error. In S6 53% of the rms force at 600 K isn't harmonic, so its values at that temperature and above are rough. For Sn in S6 44% of the rms force isn't harmonic at 300 K, so that element's motion is rough from there. No separate long-range electric term is added to the phonons, so the splitting of longitudinal from transverse optical modes is missing at Γ and rough near it. Values above room temperature assume that the phase survives.

## Inelastic neutron scattering of polymorph S6

The phonons here are calculated in the learned interatomic potential that was used for the structure search.

A neutron that creates a phonon loses that phonon's energy, so the scattering at each momentum transfer Q maps the spectrum. For one mode of angular frequency ω and eigenvector e, the strength is |Σ b·exp(−Q·U·Q/2)·(Q·e)/√m|²·(n + 1)·ħ/(2ω). Σ runs over the primitive cell's N atoms, b is the natural element's coherent scattering length in pymatgen's table, U the atom's mean square displacement, m its mass and n the mode's occupation. The dynamical matrix is taken at Q with the atoms' positions in its phases, so e already holds the phase factor through which the atoms interfere. S(Q, E) is the sum of the strengths in an energy bin, averaged over the directions of Q, and divided by N and by the bin's width. Modes under 0.1 THz are left out.

### Polymorph S6

The phonons are the learned potential's, from a supercell of 3400 atoms. In each of 40 shells of Q, 0.25 1/Å thick, 100 vectors were drawn at random. The table gives S(Q, E) in thousandths of fm² per meV and atom, averaged over ranges of Q in 1/Å. Empty rows are skipped. Below the optical modes the scattering comes from few of the vectors, and is the least sure. Warming fills the low modes, but its thermal factor also weakens every one-phonon line, so the warm spectrum can lie under the cold one at high energies.

| Energy (meV) | 20 K, Q 0 to 2 | 20 K, Q 2 to 4 | 20 K, Q 4 to 6 | 20 K, Q 6 to 8 | 20 K, Q 8 to 10 | 300 K, Q 2 to 10 |
| --- | --- | --- | --- | --- | --- | --- |
| 0.0 to 2.0 | 0.2 | 4.5 | 12.2 | 23.1 | 73.6 | 185.7 |
| 2.0 to 4.0 | 0.6 | 11.7 | 26.3 | 50.7 | 80.9 | 188.4 |
| 4.0 to 6.1 | 1.8 | 22.9 | 50.4 | 110.4 | 149.1 | 260.2 |
| 6.1 to 8.1 | 2.0 | 26.2 | 59.5 | 118.8 | 167.7 | 229.3 |
| 8.1 to 10.1 | 1.9 | 25.3 | 58.1 | 115.8 | 163.8 | 184.0 |
| 10.1 to 12.1 | 1.7 | 21.0 | 47.5 | 100.4 | 138.3 | 132.7 |
| 12.1 to 14.1 | 1.9 | 24.9 | 55.9 | 109.5 | 153.1 | 130.8 |
| 14.1 to 16.2 | 2.4 | 31.0 | 74.4 | 137.4 | 188.3 | 144.2 |
| 16.2 to 18.2 | 2.4 | 31.6 | 77.6 | 134.8 | 192.0 | 134.1 |
| 18.2 to 20.2 | 2.4 | 31.3 | 77.0 | 140.8 | 194.4 | 127.5 |
| 20.2 to 22.2 | 2.3 | 27.4 | 64.8 | 121.6 | 168.4 | 103.3 |
| 22.2 to 24.2 | 2.3 | 23.9 | 57.5 | 107.5 | 144.9 | 86.1 |
| 24.2 to 26.3 | 2.1 | 21.0 | 50.3 | 92.6 | 126.7 | 72.6 |
| 26.3 to 28.3 | 2.0 | 17.2 | 43.0 | 76.6 | 108.2 | 59.2 |
| 28.3 to 30.3 | 2.0 | 16.0 | 38.2 | 70.0 | 101.4 | 52.7 |
| 30.3 to 32.3 | 2.1 | 14.5 | 37.4 | 68.3 | 95.6 | 48.9 |
| 32.3 to 34.4 | 1.7 | 13.4 | 33.7 | 62.8 | 85.1 | 43.0 |
| 34.4 to 36.4 | 1.8 | 12.8 | 31.7 | 58.7 | 80.2 | 40.0 |
| 36.4 to 38.4 | 2.0 | 13.0 | 35.4 | 62.0 | 89.8 | 42.4 |
| 38.4 to 40.4 | 1.9 | 12.1 | 29.6 | 53.5 | 79.3 | 36.6 |
| 40.4 to 42.4 | 1.8 | 10.5 | 26.5 | 48.9 | 68.5 | 32.3 |
| 42.4 to 44.5 | 1.1 | 6.7 | 17.2 | 31.5 | 46.4 | 21.1 |
| 44.5 to 46.5 | 1.4 | 8.1 | 22.7 | 38.2 | 57.8 | 25.9 |
| 46.5 to 48.5 | 0.8 | 5.0 | 12.9 | 23.9 | 36.4 | 15.7 |
| 48.5 to 50.5 | 1.1 | 7.1 | 19.1 | 31.5 | 50.4 | 21.6 |
| 50.5 to 52.5 | 1.0 | 5.8 | 16.0 | 26.6 | 41.7 | 17.8 |
| 52.5 to 54.6 | 1.3 | 6.7 | 19.3 | 31.7 | 50.6 | 21.1 |
| 54.6 to 56.6 | 0.9 | 5.3 | 13.8 | 22.4 | 36.3 | 15.0 |
| 56.6 to 58.6 | 1.0 | 5.0 | 13.8 | 21.7 | 37.8 | 14.9 |
| 58.6 to 60.6 | 1.3 | 5.3 | 14.9 | 24.4 | 39.3 | 15.9 |
| 60.6 to 62.6 | 1.3 | 5.0 | 14.7 | 23.1 | 37.9 | 15.2 |
| 62.6 to 64.7 | 1.4 | 4.7 | 13.2 | 21.9 | 35.4 | 14.0 |
| 64.7 to 66.7 | 1.4 | 4.7 | 13.7 | 22.0 | 35.0 | 14.0 |
| 66.7 to 68.7 | 0.8 | 2.9 | 8.1 | 13.4 | 20.1 | 8.2 |
| 68.7 to 70.7 | 0.4 | 1.5 | 4.3 | 6.8 | 11.3 | 4.4 |
| 70.7 to 72.7 | 0.0 | 0.2 | 0.5 | 0.8 | 1.4 | 0.5 |
| 72.7 to 74.8 | 0.4 | 1.5 | 4.2 | 7.3 | 10.9 | 4.3 |
| 74.8 to 76.8 | 0.5 | 1.9 | 5.0 | 8.6 | 13.7 | 5.3 |
| 76.8 to 78.8 | 0.3 | 1.1 | 3.2 | 6.0 | 8.0 | 3.2 |

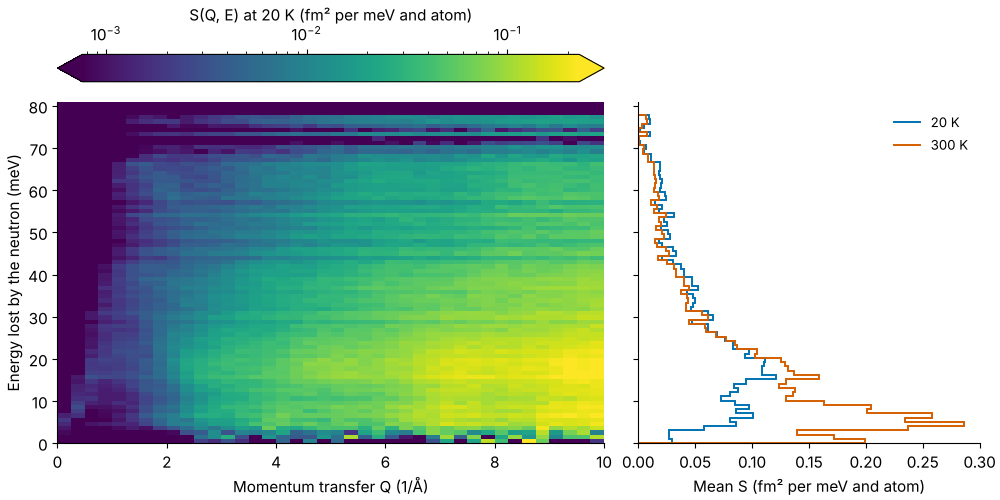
The coherent one-phonon scattering by a powder of S6 at 20 K (left, on a logarithmic scale), and its mean over Q from 2 to 10 1/Å at two temperatures (right). The speckle comes from sampling 100 vectors in each shell of Q.

These are the peaks of the mean spectrum at 20 K. A peak is a bin, 1.01 meV wide, that stands over three combined standard errors above the dip between it and any higher one. The search starts after the first bin that lies wholly above 0.1 THz, and at most the ten highest are listed.

| Energy (meV) | THz | S (fm² per meV and atom) | Standard error of S over ten batches of directions |
| --- | --- | --- | --- |
| 6.6 | 1.59 | 0.1004 | ±0.0023 |
| 8.6 | 2.08 | 0.0969 | ±0.0009 |
| 15.7 | 3.79 | 0.1210 | ±0.0010 |
| 21.7 | 5.25 | 0.0977 | ±0.0007 |
| 29.8 | 7.21 | 0.0656 | ±0.0010 |
| 33.8 | 8.18 | 0.0498 | ±0.0007 |
| 36.9 | 8.92 | 0.0526 | ±0.0005 |
| 45.0 | 10.87 | 0.0330 | ±0.0003 |
| 49.0 | 11.85 | 0.0278 | ±0.0007 |
| 54.1 | 13.07 | 0.0312 | ±0.0004 |

### Limits

As a test, six supercells were drawn from the harmonic phonons' own distribution of displacements, with zero-point motion. This is the rms force that the harmonic constants miss in them, as a share of the whole, at the first of 100, 300 and 600 K where it passes 40%. The test's supercell is smaller than the phonons', and has harmonic constants of its own. A large share need not shift an element's mean frequency much.

| T (K) | All atoms of S6 | O | F | Mg | Zn | Sn |
| --- | --- | --- | --- | --- | --- | --- |
| 300 | 36% | 26% | 35% | 32% | 39% | 44% |
| 600 | 53% | 33% | 53% | 39% | 53% | 65% |

The bars cover the sampling alone. Incoherent scattering, absorption, scattering by several phonons and the modes' widths are left out, as is which Q and E an instrument can reach. In S6 53% of the rms force at 600 K isn't harmonic, so its values at that temperature and above are rough. For Sn in S6 44% of the rms force isn't harmonic at 300 K, so that element's motion is rough from there. No separate long-range electric term is added to the phonons, so the splitting of longitudinal from transverse optical modes is missing at Γ and rough near it.

## Powder patterns and thermal motion of polymorph S6

DFT here is VASP in r²SCAN+rVV10.

The phonons here are calculated in the learned interatomic potential that was used for the structure search.

A powder pattern is how a laboratory would recognise the phase. The lines' places follow from the cell by Bragg's law, λ = 2d sin θ, and their strengths from the structure factor F = Σ f·exp(−2π² g·U·g)·exp(2πi g·r), summed over the atoms. Here g is the reciprocal vector of length 1/d, r an atom's place, U its tensor of mean square displacements, and f its scattering strength. For X-rays f starts at the atomic number and falls with sin θ/λ, and for neutrons it's a fixed length, which doesn't grow with the atomic number. Both come from standard tables for neutral, natural atoms. The wavelength is set to λ = 1.5406 Å (copper Kα₁) throughout.

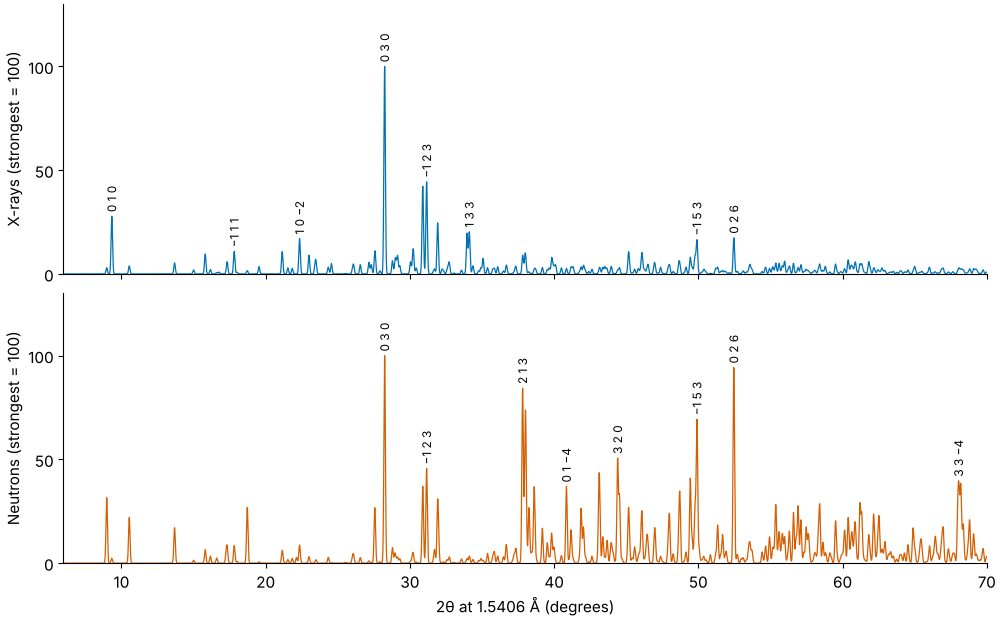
The calculated powder pattern of S6, for X-rays (top) and neutrons (bottom). Lines are given a full width of 0.12°, and some strong peaks are labelled, in the conventional cell of S6, by the reflection that adds the most at their top.

### Polymorph S6

DFT's static cell, in P1, has a = 6.470, b = 10.058 and c = 10.397 Å, with α = 70.3°, β = 89.9° and γ = 84.8°. The thermal strain comes from the learned potential's phonons in twelve strained cells. To first order it is the elastic compliance times Σ E·γ/V, where E is a mode's energy with its zero-point part, γ its Grüneisen tensor and V the volume. At 300 K that gives 0.44%, 0.49% and 0.59% along a, b and c. The cell then has a = 6.498, b = 10.107 and c = 10.458 Å, with α = 70.3°, β = 89.7° and γ = 84.6°, which is 1.5% larger in volume. The fractional coordinates are left as DFT's.

#### Thermal motion

An atom of mass m has U = Σ E·e·e*/(m·ω²), averaged over the mesh's wave vectors and summed over the branches, where E is a mode's energy with its zero-point part and e the atom's part of its eigenvector. These come from the learned potential's harmonic phonons, on a mesh of 10×6×6. A finite mesh misses a little of the longest waves' motion. At 300 K the distinct sites have the following, in Å², with B = 8π²U for the mean.

| Element and Wyckoff letter | x | y | z | Least U | Middle | Greatest | Mean U | B |
| --- | --- | --- | --- | --- | --- | --- | --- | --- |
| O a | 0.7976 | 0.5969 | 0.3104 | 0.0081 | 0.0088 | 0.0118 | 0.0096 | 0.76 |
| O a | 0.4151 | 0.5412 | 0.8241 | 0.0072 | 0.0086 | 0.0103 | 0.0087 | 0.69 |
| O a | 0.3648 | 0.5390 | 0.5011 | 0.0080 | 0.0117 | 0.0318 | 0.0172 | 1.36 |
| O a | 0.1889 | 0.3764 | 0.7302 | 0.0067 | 0.0082 | 0.0116 | 0.0089 | 0.70 |
| F a | 0.8599 | 0.5006 | 0.1127 | 0.0071 | 0.0126 | 0.0177 | 0.0125 | 0.98 |
| F a | 0.8626 | 0.4929 | 0.8664 | 0.0070 | 0.0112 | 0.0166 | 0.0116 | 0.92 |
| F a | 0.6058 | 0.3240 | 0.3590 | 0.0082 | 0.0140 | 0.0230 | 0.0151 | 1.19 |
| F a | 0.1981 | 0.3776 | 0.0419 | 0.0070 | 0.0111 | 0.0139 | 0.0107 | 0.84 |
| F a | 0.3977 | 0.1202 | 0.2779 | 0.0076 | 0.0110 | 0.0146 | 0.0111 | 0.88 |
| F a | 0.4036 | 0.1212 | 0.9741 | 0.0075 | 0.0113 | 0.0138 | 0.0108 | 0.86 |
| F a | 0.7454 | 0.0199 | 0.1610 | 0.0065 | 0.0094 | 0.0138 | 0.0099 | 0.78 |
| F a | 0.9331 | 0.2213 | 0.2409 | 0.0077 | 0.0114 | 0.0150 | 0.0114 | 0.90 |
| F a | 0.8527 | 0.8070 | 0.7251 | 0.0101 | 0.0138 | 0.0237 | 0.0159 | 1.25 |
| F a | 0.4423 | 0.5435 | 0.1247 | 0.0089 | 0.0115 | 0.0172 | 0.0125 | 0.99 |
| F a | 0.5970 | 0.3131 | 0.0557 | 0.0071 | 0.0102 | 0.0134 | 0.0102 | 0.81 |
| F a | 0.1509 | 0.9689 | 0.8806 | 0.0075 | 0.0137 | 0.0219 | 0.0144 | 1.13 |
| F a | 0.4739 | 0.8439 | 0.0900 | 0.0073 | 0.0105 | 0.0149 | 0.0109 | 0.86 |
| F a | 0.4750 | 0.7700 | 0.6120 | 0.0074 | 0.0141 | 0.0286 | 0.0167 | 1.32 |
| F a | 0.9419 | 0.2111 | 0.9440 | 0.0074 | 0.0104 | 0.0151 | 0.0110 | 0.87 |
| F a | 0.5567 | 0.7413 | 0.9057 | 0.0084 | 0.0108 | 0.0252 | 0.0148 | 1.17 |
| F a | 0.1858 | 0.3902 | 0.3157 | 0.0081 | 0.0143 | 0.0216 | 0.0147 | 1.16 |
| F a | 0.7612 | 0.5698 | 0.6179 | 0.0088 | 0.0130 | 0.0185 | 0.0134 | 1.06 |
| F a | 0.7375 | 0.0045 | 0.8756 | 0.0077 | 0.0105 | 0.0170 | 0.0117 | 0.93 |
| F a | 0.7225 | 0.0128 | 0.4564 | 0.0080 | 0.0101 | 0.0192 | 0.0125 | 0.98 |
| F a | 0.5054 | 0.0027 | 0.6747 | 0.0114 | 0.0138 | 0.0181 | 0.0144 | 1.14 |
| F a | 0.6221 | 0.3004 | 0.7441 | 0.0081 | 0.0152 | 0.0177 | 0.0137 | 1.08 |
| F a | 0.9111 | 0.8015 | 0.0848 | 0.0076 | 0.0126 | 0.0159 | 0.0121 | 0.95 |
| F a | 0.9396 | 0.8081 | 0.3822 | 0.0096 | 0.0135 | 0.0361 | 0.0197 | 1.56 |
| F a | 0.9556 | 0.3434 | 0.5344 | 0.0089 | 0.0192 | 0.0325 | 0.0202 | 1.60 |
| F a | 0.4810 | 0.8425 | 0.3504 | 0.0085 | 0.0114 | 0.0174 | 0.0124 | 0.98 |
| F a | 0.1334 | 0.9956 | 0.4703 | 0.0075 | 0.0134 | 0.0218 | 0.0142 | 1.12 |
| F a | 0.1382 | 0.9852 | 0.1717 | 0.0065 | 0.0099 | 0.0159 | 0.0108 | 0.85 |
| Mg a | 0.9376 | 0.0148 | 0.3163 | 0.0074 | 0.0079 | 0.0089 | 0.0081 | 0.64 |
| Mg a | 0.8939 | 0.3404 | 0.0469 | 0.0072 | 0.0075 | 0.0078 | 0.0075 | 0.59 |
| Mg a | 0.6669 | 0.6544 | 0.7626 | 0.0075 | 0.0084 | 0.0093 | 0.0084 | 0.66 |
| Mg a | 0.4469 | 0.9963 | 0.1687 | 0.0066 | 0.0078 | 0.0085 | 0.0076 | 0.60 |
| Mg a | 0.9458 | 0.0065 | 0.0123 | 0.0070 | 0.0073 | 0.0081 | 0.0075 | 0.59 |
| Zn a | 0.4137 | 0.3264 | 0.2113 | 0.0073 | 0.0080 | 0.0100 | 0.0085 | 0.67 |
| Zn a | 0.4069 | 0.3303 | 0.8840 | 0.0065 | 0.0082 | 0.0119 | 0.0089 | 0.70 |
| Zn a | 0.6747 | 0.6711 | 0.1189 | 0.0066 | 0.0088 | 0.0133 | 0.0095 | 0.75 |
| Zn a | 0.4312 | 0.9660 | 0.4799 | 0.0070 | 0.0079 | 0.0153 | 0.0101 | 0.80 |
| Zn a | 0.4481 | 0.9607 | 0.8806 | 0.0069 | 0.0094 | 0.0121 | 0.0095 | 0.75 |
| Zn a | 0.8960 | 0.3615 | 0.7340 | 0.0062 | 0.0118 | 0.0134 | 0.0105 | 0.83 |
| Zn a | 0.8789 | 0.3892 | 0.3322 | 0.0071 | 0.0096 | 0.0107 | 0.0091 | 0.72 |
| Zn a | 0.6090 | 0.6366 | 0.4373 | 0.0075 | 0.0113 | 0.0171 | 0.0119 | 0.94 |
| Sn a | 0.8483 | 0.0262 | 0.6568 | 0.0078 | 0.0120 | 0.0143 | 0.0114 | 0.90 |
| Sn a | 0.2315 | 0.6247 | 0.9489 | 0.0082 | 0.0104 | 0.0193 | 0.0126 | 1.00 |
| Sn a | 0.3274 | 0.3192 | 0.5647 | 0.0091 | 0.0102 | 0.0238 | 0.0144 | 1.13 |
| Sn a | 0.0924 | 0.6818 | 0.2806 | 0.0099 | 0.0102 | 0.0158 | 0.0119 | 0.94 |
| Sn a | 0.2015 | 0.6113 | 0.6447 | 0.0076 | 0.0099 | 0.0121 | 0.0099 | 0.78 |

| T (K) | Mean U of O | Mean U of F | Mean U of Mg | Mean U of Zn | Mean U of Sn |
| --- | --- | --- | --- | --- | --- |
| 0 | 0.0033 | 0.0041 | 0.0026 | 0.0020 | 0.0017 |
| 100 | 0.0051 | 0.0059 | 0.0037 | 0.0037 | 0.0043 |
| 200 | 0.0079 | 0.0093 | 0.0056 | 0.0067 | 0.0081 |
| 300 | 0.0111 | 0.0132 | 0.0078 | 0.0097 | 0.0120 |
| 400 | 0.0143 | 0.0172 | 0.0101 | 0.0129 | 0.0160 |
| 600 | 0.0210 | 0.0253 | 0.0149 | 0.0192 | 0.0239 |
| 900 | 0.0312 | 0.0377 | 0.0221 | 0.0287 | 0.0358 |

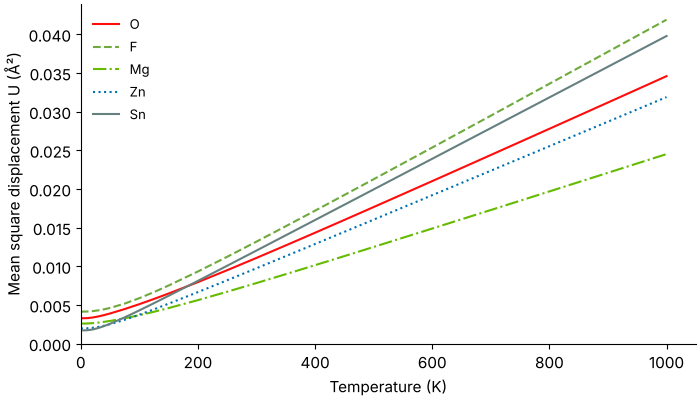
The harmonic mean square displacement along one direction in S6, averaged over directions and over each element's atoms. What remains at 0 K is zero-point motion.

#### The strongest X-ray line, worked through

For 0 3 0, d = 3.1571 Å, so 2θ = 28.24° and sin θ/λ = 0.1584 per Å. Each element's sum is over its atoms in the calculated cell of 50, and holds their phases and thermal factors.

| Element | f (electrons) | Sum, real part | Imaginary part |
| --- | --- | --- | --- |
| O | 6.33 | −0.501 | −1.582 |
| F | 7.42 | 1.157 | 1.859 |
| Mg | 9.35 | 4.840 | 0.229 |
| Zn | 25.80 | 6.605 | −0.524 |
| Sn | 42.79 | 3.926 | −1.056 |

Adding f times each sum gives |F| = 392.6 electrons. The line's strength is |F|² times the number of equivalent reflections, 2, times the Lorentz and polarisation factor (1 + cos²2θ)/(sin²θ·cos θ) = 30.8. Neutrons have the same form without the factor 1 + cos²2θ.

#### Lines

From 2θ = 3.1° to 70°, 432 distinct reflections reach 1% of the strongest for X-rays or for neutrons. These are the 150 strongest. Reflections that overlap are listed apart.

| h k l | d (Å) | 2θ (°) | Equivalents | X-ray F (electrons) | X-ray strength (strongest = 100) | Neutron F (fm) | Neutron strength (strongest = 100) |
| --- | --- | --- | --- | --- | --- | --- | --- |
| 0 0 1 | 9.8432 | 8.98 | 2 | 25.9 | 4.6 | 19.7 | 35.4 |
| 0 1 0 | 9.4712 | 9.33 | 2 | 82.0 | 42.4 | 5.5 | 2.6 |
| 0 1 1 | 8.3857 | 10.54 | 2 | 34.6 | 5.9 | 19.3 | 24.6 |
| 1 0 0 | 6.4669 | 13.68 | 2 | 52.8 | 8.1 | 22.0 | 19.1 |
| 1 1 0 | 5.6022 | 15.81 | 2 | 82.3 | 14.7 | 15.6 | 7.2 |
| 0 1 2 | 5.1343 | 17.26 | 2 | 18.3 | 0.6 | 14.0 | 4.9 |
| 1 −1 0 | 5.1127 | 17.33 | 2 | 69.8 | 8.8 | 17.5 | 7.7 |
| −1 1 1 | 4.9741 | 17.82 | 2 | 84.4 | 12.1 | 19.8 | 9.2 |
| 0 2 0 | 4.7356 | 18.72 | 2 | 39.9 | 2.4 | 37.4 | 30.0 |
| 1 1 −1 | 4.5398 | 19.54 | 2 | 61.8 | 5.4 | 6.1 | 0.7 |
| 1 −1 1 | 4.1983 | 21.15 | 2 | 116.7 | 16.2 | 19.2 | 6.2 |
| −1 1 2 | 3.9771 | 22.34 | 2 | 111.8 | 13.3 | 17.9 | 4.9 |
| 1 0 −2 | 3.9723 | 22.36 | 2 | 113.3 | 13.6 | 18.6 | 5.2 |
| 1 0 2 | 3.8628 | 23.01 | 2 | 110.9 | 12.3 | 13.3 | 2.5 |
| 0 2 −1 | 3.7957 | 23.42 | 2 | 76.0 | 5.6 | 4.2 | 0.2 |
| −1 2 1 | 3.7848 | 23.49 | 2 | 90.6 | 7.9 | 11.2 | 1.7 |
| 1 −2 0 | 3.6540 | 24.34 | 2 | 74.7 | 5.0 | 15.6 | 3.1 |
| 1 2 2 | 3.6221 | 24.56 | 2 | 93.5 | 7.6 | 3.8 | 0.2 |
| 0 3 1 | 3.3538 | 26.56 | 2 | 96.0 | 6.8 | 16.7 | 3.0 |
| 0 0 3 | 3.2811 | 27.16 | 2 | 110.0 | 8.5 | 10.7 | 1.2 |
| 0 2 3 | 3.2618 | 27.32 | 2 | 98.9 | 6.8 | 6.2 | 0.4 |
| 2 0 0 | 3.2334 | 27.56 | 2 | 127.7 | 11.1 | 52.0 | 27.4 |
| 1 −1 2 | 3.2299 | 27.60 | 2 | 99.1 | 6.7 | 17.2 | 3.0 |
| 0 3 0 | 3.1571 | 28.24 | 2 | 392.6 | 100.0 | 91.9 | 81.7 |
| 2 1 0 | 3.1559 | 28.25 | 2 | 286.2 | 53.1 | 54.3 | 28.5 |
| 2 0 −1 | 3.0987 | 28.79 | 2 | 100.4 | 6.3 | 29.6 | 8.2 |
| 1 1 3 | 3.0753 | 29.01 | 2 | 125.6 | 9.7 | 16.2 | 2.4 |
| −1 1 3 | 3.0618 | 29.14 | 2 | 148.0 | 13.3 | 18.9 | 3.3 |
| 2 0 1 | 3.0459 | 29.30 | 2 | 99.9 | 6.0 | 16.3 | 2.4 |
| 2 −1 0 | 2.9723 | 30.04 | 2 | 124.9 | 8.9 | 10.6 | 1.0 |
| 1 3 0 | 2.9533 | 30.24 | 2 | 146.8 | 12.1 | 17.6 | 2.6 |
| 1 0 3 | 2.8924 | 30.89 | 2 | 347.2 | 64.6 | 71.3 | 41.5 |
| −1 2 3 | 2.8681 | 31.16 | 2 | 355.8 | 66.6 | 77.4 | 48.1 |
| 0 1 −3 | 2.8196 | 31.71 | 2 | 82.2 | 3.4 | 30.3 | 7.1 |
| 2 2 0 | 2.8011 | 31.92 | 2 | 273.4 | 37.3 | 64.3 | 31.8 |
| 0 3 3 | 2.7952 | 31.99 | 2 | 41.4 | 0.8 | 29.6 | 6.7 |
| 1 −3 0 | 2.7335 | 32.74 | 2 | 120.0 | 6.8 | 21.0 | 3.2 |
| 1 1 −3 | 2.6374 | 33.96 | 2 | 257.4 | 28.9 | 18.2 | 2.3 |
| 1 3 3 | 2.6258 | 34.12 | 2 | 266.5 | 30.7 | 23.4 | 3.7 |
| 2 −2 0 | 2.5563 | 35.07 | 2 | 166.8 | 11.3 | 15.0 | 1.4 |
| 1 −1 3 | 2.5349 | 35.38 | 2 | 107.7 | 4.6 | 28.8 | 5.3 |
| 0 4 1 | 2.5024 | 35.86 | 2 | 100.3 | 3.9 | 30.8 | 5.9 |
| 1 −3 1 | 2.4484 | 36.67 | 2 | 110.5 | 4.5 | 38.3 | 8.7 |
| 1 2 4 | 2.4049 | 37.36 | 2 | 71.4 | 1.8 | 29.4 | 5.0 |
| 2 3 0 | 2.3783 | 37.80 | 2 | 42.6 | 0.6 | 64.8 | 23.7 |
| 2 1 3 | 2.3768 | 37.82 | 2 | 195.7 | 13.2 | 113.5 | 72.4 |
| 0 4 0 | 2.3678 | 37.97 | 2 | 108.0 | 4.0 | 61.3 | 21.0 |
| −1 2 4 | 2.3675 | 37.97 | 2 | 87.2 | 2.6 | 33.0 | 6.1 |
| −2 1 3 | 2.3645 | 38.03 | 2 | 156.5 | 8.3 | 106.6 | 63.2 |
| 0 2 −3 | 2.3507 | 38.26 | 2 | 69.3 | 1.6 | 73.6 | 29.9 |
| 0 4 3 | 2.3295 | 38.62 | 2 | 97.4 | 3.1 | 86.8 | 40.8 |
| 1 4 0 | 2.2972 | 39.18 | 2 | 121.4 | 4.7 | 59.8 | 18.8 |
| 1 0 4 | 2.2781 | 39.53 | 2 | 102.2 | 3.3 | 45.8 | 10.9 |
| −1 4 1 | 2.2618 | 39.82 | 2 | 148.5 | 6.8 | 55.9 | 16.0 |
| 1 2 −3 | 2.2602 | 39.85 | 2 | 130.9 | 5.3 | 1.9 | 0.0 |
| −2 2 3 | 2.2533 | 39.98 | 2 | 92.4 | 2.6 | 37.6 | 7.2 |
| 1 4 3 | 2.2466 | 40.10 | 2 | 132.1 | 5.3 | 8.8 | 0.4 |
| 0 1 −4 | 2.2071 | 40.85 | 2 | 117.6 | 4.0 | 91.9 | 41.3 |
| −1 3 4 | 2.1908 | 41.17 | 2 | 130.9 | 4.9 | 60.7 | 17.8 |
| 2 −3 0 | 2.1559 | 41.87 | 2 | 88.2 | 2.1 | 60.7 | 17.3 |
| 3 0 0 | 2.1556 | 41.87 | 2 | 94.4 | 2.4 | 49.1 | 11.3 |
| 3 1 0 | 2.1479 | 42.03 | 2 | 148.2 | 6.0 | 64.4 | 19.3 |
| 0 4 4 | 2.0964 | 43.11 | 2 | 77.4 | 1.5 | 83.4 | 31.0 |
| 1 4 −1 | 2.0948 | 43.15 | 2 | 84.2 | 1.8 | 63.3 | 17.8 |
| 0 2 5 | 2.0845 | 43.37 | 2 | 137.7 | 4.8 | 56.8 | 14.2 |
| 2 −1 3 | 2.0704 | 43.68 | 2 | 48.9 | 0.6 | 44.9 | 8.8 |
| 3 −1 0 | 2.0587 | 43.95 | 2 | 71.7 | 1.3 | 34.5 | 5.1 |
| −2 3 3 | 2.0526 | 44.08 | 2 | 27.5 | 0.2 | 36.1 | 5.6 |
| 3 2 0 | 2.0386 | 44.40 | 2 | 108.9 | 2.9 | 114.3 | 55.2 |
| 2 2 4 | 2.0333 | 44.52 | 2 | 98.2 | 2.3 | 64.7 | 17.6 |
| −2 1 4 | 2.0326 | 44.54 | 2 | 96.6 | 2.2 | 64.1 | 17.3 |
| 2 4 0 | 2.0063 | 45.16 | 2 | 238.0 | 13.1 | 78.4 | 25.3 |
| 2 −3 1 | 2.0038 | 45.21 | 2 | 128.2 | 3.8 | 38.3 | 6.0 |
| 0 5 1 | 1.9890 | 45.57 | 2 | 90.6 | 1.9 | 38.8 | 6.1 |
| 0 0 5 | 1.9686 | 46.07 | 2 | 115.7 | 3.0 | 55.9 | 12.4 |
| 3 2 2 | 1.9673 | 46.10 | 2 | 141.2 | 4.4 | 38.0 | 5.7 |
| 1 5 1 | 1.9551 | 46.41 | 2 | 52.3 | 0.6 | 42.6 | 7.1 |
| 0 2 −4 | 1.9327 | 46.98 | 2 | 160.8 | 5.5 | 63.0 | 15.2 |
| −3 2 1 | 1.9172 | 47.38 | 2 | 153.2 | 4.9 | 30.8 | 3.6 |
| 0 4 −2 | 1.8978 | 47.89 | 2 | 101.1 | 2.1 | 39.7 | 5.9 |
| 0 5 0 | 1.8942 | 47.99 | 2 | 100.4 | 2.0 | 74.6 | 20.6 |
| 1 2 −4 | 1.8845 | 48.25 | 2 | 95.1 | 1.8 | 37.1 | 5.0 |
| 1 5 0 | 1.8679 | 48.71 | 2 | 151.6 | 4.5 | 89.6 | 29.0 |
| 0 4 5 | 1.8524 | 49.14 | 2 | 146.8 | 4.1 | 40.7 | 5.9 |
| 1 −3 3 | 1.8421 | 49.44 | 2 | 253.2 | 12.1 | 110.8 | 43.2 |
| 3 1 3 | 1.8377 | 49.56 | 2 | 153.4 | 4.4 | 59.3 | 12.3 |
| 3 2 3 | 1.8312 | 49.75 | 2 | 217.9 | 8.8 | 77.0 | 20.6 |
| −3 1 3 | 1.8291 | 49.81 | 2 | 128.8 | 3.1 | 50.1 | 8.7 |
| 3 0 −3 | 1.8260 | 49.90 | 2 | 240.4 | 10.7 | 88.0 | 26.8 |
| −1 5 3 | 1.8257 | 49.91 | 2 | 264.5 | 12.9 | 114.2 | 45.2 |
| 1 −2 4 | 1.8207 | 50.06 | 2 | 22.0 | 0.1 | 46.5 | 7.4 |
| 3 0 3 | 1.7781 | 51.34 | 2 | 124.8 | 2.7 | 64.3 | 13.6 |
| −3 2 3 | 1.7673 | 51.68 | 2 | 121.3 | 2.5 | 68.4 | 15.3 |
| 0 2 6 | 1.7430 | 52.46 | 2 | 377.4 | 23.5 | 177.1 | 100.0 |
| 2 5 0 | 1.7090 | 53.58 | 2 | 193.8 | 5.9 | 52.5 | 8.5 |
| −2 3 5 | 1.6775 | 54.67 | 2 | 91.2 | 1.3 | 44.5 | 5.9 |
| 0 4 −3 | 1.6708 | 54.91 | 2 | 101.8 | 1.5 | 47.4 | 6.6 |
| 3 −1 3 | 1.6695 | 54.95 | 2 | 103.3 | 1.6 | 42.2 | 5.3 |
| −3 1 4 | 1.6640 | 55.15 | 2 | 113.2 | 1.9 | 43.6 | 5.6 |
| 0 6 3 | 1.6581 | 55.37 | 2 | 112.0 | 1.8 | 54.9 | 8.8 |
| −3 3 3 | 1.6580 | 55.37 | 2 | 123.4 | 2.2 | 56.6 | 9.4 |
| 3 1 4 | 1.6579 | 55.37 | 2 | 159.4 | 3.7 | 64.3 | 12.1 |
| 1 4 −3 | 1.6515 | 55.60 | 2 | 223.9 | 7.2 | 70.6 | 14.5 |
| 3 4 3 | 1.6455 | 55.82 | 2 | 139.6 | 2.8 | 52.2 | 7.9 |
| 1 6 3 | 1.6413 | 55.98 | 2 | 225.3 | 7.2 | 66.6 | 12.7 |
| −3 2 4 | 1.6326 | 56.31 | 2 | 177.9 | 4.4 | 74.3 | 15.7 |
| 2 −3 3 | 1.6249 | 56.60 | 2 | 210.1 | 6.1 | 91.6 | 23.7 |
| 4 1 0 | 1.6202 | 56.78 | 2 | 79.7 | 0.9 | 67.9 | 12.9 |
| 4 0 0 | 1.6167 | 56.91 | 2 | 180.4 | 4.5 | 102.7 | 29.5 |
| −2 5 3 | 1.6116 | 57.11 | 2 | 202.1 | 5.6 | 91.0 | 23.0 |
| 4 1 1 | 1.6061 | 57.32 | 2 | 86.1 | 1.0 | 42.3 | 5.0 |
| 1 −3 4 | 1.6021 | 57.48 | 2 | 137.6 | 2.5 | 78.2 | 16.9 |
| 3 0 4 | 1.5987 | 57.61 | 2 | 70.9 | 0.7 | 55.2 | 8.4 |
| 3 4 −1 | 1.5976 | 57.65 | 2 | 80.8 | 0.9 | 49.4 | 6.7 |
| 3 1 −4 | 1.5812 | 58.31 | 2 | 134.3 | 2.3 | 66.9 | 12.0 |
| 0 6 0 | 1.5785 | 58.42 | 2 | 201.6 | 5.3 | 98.3 | 26.0 |
| −1 6 3 | 1.5731 | 58.64 | 2 | 136.6 | 2.4 | 64.1 | 11.0 |
| 4 1 2 | 1.5523 | 59.50 | 2 | 214.7 | 5.7 | 68.9 | 12.4 |
| 3 4 4 | 1.5517 | 59.53 | 2 | 112.7 | 1.6 | 64.0 | 10.7 |
| 3 −2 3 | 1.5365 | 60.17 | 2 | 103.0 | 1.3 | 58.7 | 8.9 |
| 0 1 −6 | 1.5318 | 60.38 | 2 | 229.7 | 6.3 | 73.4 | 13.8 |
| 2 3 6 | 1.5271 | 60.59 | 2 | 193.5 | 4.5 | 56.3 | 8.1 |
| −3 4 3 | 1.5256 | 60.65 | 2 | 123.5 | 1.8 | 62.2 | 9.8 |
| −1 6 4 | 1.5215 | 60.83 | 2 | 145.1 | 2.5 | 67.2 | 11.4 |
| 0 5 6 | 1.5200 | 60.90 | 2 | 244.1 | 7.0 | 75.0 | 14.2 |
| 3 3 −3 | 1.5133 | 61.20 | 2 | 241.1 | 6.8 | 110.7 | 30.7 |
| 3 5 3 | 1.5105 | 61.32 | 2 | 243.3 | 6.9 | 101.4 | 25.7 |
| 1 −6 0 | 1.5000 | 61.80 | 2 | 174.4 | 3.5 | 54.6 | 7.4 |
| 0 2 7 | 1.4926 | 62.14 | 2 | 79.5 | 0.7 | 81.5 | 16.3 |
| 3 3 5 | 1.4912 | 62.21 | 2 | 146.2 | 2.4 | 54.4 | 7.2 |
| 4 −2 0 | 1.4862 | 62.44 | 2 | 105.7 | 1.2 | 46.0 | 5.2 |
| 0 3 7 | 1.4844 | 62.52 | 2 | 103.6 | 1.2 | 96.3 | 22.5 |
| 3 0 −5 | 1.4751 | 62.96 | 2 | 117.6 | 1.5 | 55.8 | 7.5 |
| 0 5 −3 | 1.4429 | 64.53 | 2 | 123.6 | 1.6 | 52.5 | 6.4 |
| 2 −4 3 | 1.4360 | 64.88 | 2 | 99.2 | 1.0 | 82.4 | 15.6 |
| −2 6 3 | 1.4253 | 65.43 | 2 | 59.5 | 0.4 | 64.9 | 9.6 |
| 1 1 7 | 1.4239 | 65.50 | 2 | 132.6 | 1.8 | 46.5 | 4.9 |
| −2 6 1 | 1.4137 | 66.03 | 2 | 126.3 | 1.6 | 55.8 | 7.0 |
| 0 0 7 | 1.4062 | 66.43 | 2 | 51.5 | 0.3 | 50.9 | 5.8 |
| −4 3 1 | 1.4055 | 66.47 | 2 | 57.9 | 0.3 | 49.6 | 5.5 |
| 0 6 6 | 1.3976 | 66.89 | 2 | 89.8 | 0.8 | 61.0 | 8.2 |
| 3 −2 4 | 1.3961 | 66.97 | 2 | 168.7 | 2.7 | 73.6 | 11.9 |
| −3 5 3 | 1.3897 | 67.33 | 2 | 115.8 | 1.3 | 56.2 | 6.9 |
| 3 4 −3 | 1.3777 | 67.99 | 2 | 80.9 | 0.6 | 106.0 | 24.2 |
| 3 3 −4 | 1.3763 | 68.07 | 2 | 131.9 | 1.6 | 110.3 | 26.2 |
| −4 1 4 | 1.3761 | 68.08 | 2 | 147.5 | 2.0 | 51.1 | 5.6 |
| 3 6 3 | 1.3741 | 68.19 | 2 | 100.5 | 0.9 | 129.1 | 35.8 |
| 4 −1 3 | 1.3709 | 68.37 | 2 | 138.8 | 1.8 | 88.5 | 16.8 |
| −4 3 3 | 1.3633 | 68.81 | 2 | 175.2 | 2.8 | 101.4 | 21.8 |
| 3 −5 0 | 1.3585 | 69.09 | 2 | 197.0 | 3.5 | 80.6 | 13.7 |

### Limits

As a test, six supercells were drawn from the harmonic phonons' own distribution of displacements, with zero-point motion. This is the rms force that the harmonic constants miss in them, as a share of the whole, at the first of 100, 300 and 600 K where it passes 40%. The test's supercell is smaller than the phonons', and has harmonic constants of its own. A large share need not shift an element's mean frequency much.

| T (K) | All atoms of S6 | O | F | Mg | Zn | Sn |
| --- | --- | --- | --- | --- | --- | --- |
| 300 | 36% | 26% | 35% | 32% | 39% | 44% |
| 600 | 53% | 33% | 53% | 39% | 53% | 65% |

Texture, absorption, anomalous scattering and diffuse scattering are left out. In S6 53% of the rms force at 600 K isn't harmonic, so its values at that temperature and above are rough. For Sn in S6 44% of the rms force isn't harmonic at 300 K, so that element's motion is rough from there. No separate long-range electric term is added to the phonons, so the splitting of longitudinal from transverse optical modes is missing at Γ and rough near it.

## Local structure and the atoms' vibrations of polymorph S6

The phonons here are calculated in the learned interatomic potential that was used for the structure search.

Total scattering and X-ray absorption fine structure see distances between atoms, blurred by vibration. Neighbours tend to move together, so the blur is less than their separate motions would give. For two atoms joined by the unit vector d, the mean square relative displacement is σ² = d·U₁·d + d·U₂·d − 2⟨(d·u₁)(d·u₂)⟩, where U is an atom's own mean square displacement and the last term is summed over all the phonons with their phases.

### Polymorph S6

The phonons are the learned potential's, from a supercell of 3400 atoms and a mesh of 10×6×6 wave vectors. Distances are those of its static structure, with no thermal expansion.

#### Near contacts

Each row is a set of contacts that symmetry makes equal, in the first shell of its two elements. Two elements are listed if their shortest distance is within 1.25 times the larger of their nearest-neighbour distances. A shell ends at the widest gap in their distances that begins within 1.35 times the shortest. σ² is in Å². The last column is the share of the two atoms' separate motion at 300 K that their moving together removes.

| Pair | Length (Å) | In the primitive cell | σ² at 20 K | σ² at 100 K | σ² at 200 K | σ² at 300 K | σ² at 450 K | σ² at 600 K | Correlation |
| --- | --- | --- | --- | --- | --- | --- | --- | --- | --- |
| Mg–O | 2.059 | 1 | 0.0041 | 0.0043 | 0.0050 | 0.0061 | 0.0081 | 0.0103 | 62% |
| Zn–O | 1.920 | 1 | 0.0025 | 0.0026 | 0.0029 | 0.0034 | 0.0044 | 0.0055 | 81% |
| Zn–O | 1.929 | 1 | 0.0026 | 0.0027 | 0.0030 | 0.0036 | 0.0047 | 0.0058 | 73% |
| Zn–O | 1.939 | 1 | 0.0028 | 0.0029 | 0.0034 | 0.0041 | 0.0054 | 0.0069 | 84% |
| Zn–O | 2.022 | 1 | 0.0034 | 0.0036 | 0.0044 | 0.0055 | 0.0074 | 0.0095 | 74% |
| Zn–O | 2.023 | 1 | 0.0032 | 0.0034 | 0.0041 | 0.0051 | 0.0068 | 0.0087 | 66% |
| Zn–O | 2.049 | 1 | 0.0035 | 0.0037 | 0.0047 | 0.0059 | 0.0081 | 0.0104 | 68% |
| Zn–O | 2.054 | 1 | 0.0035 | 0.0038 | 0.0048 | 0.0061 | 0.0084 | 0.0108 | 60% |
| Sn–O | 2.065 | 1 | 0.0025 | 0.0026 | 0.0028 | 0.0033 | 0.0043 | 0.0054 | 82% |
| Sn–O | 2.096 | 1 | 0.0027 | 0.0028 | 0.0032 | 0.0038 | 0.0051 | 0.0064 | 83% |
| Sn–O | 2.096 | 1 | 0.0027 | 0.0029 | 0.0035 | 0.0043 | 0.0057 | 0.0073 | 80% |
| Sn–O | 2.114 | 1 | 0.0027 | 0.0029 | 0.0033 | 0.0041 | 0.0054 | 0.0069 | 81% |
| Sn–O | 2.137 | 1 | 0.0029 | 0.0031 | 0.0037 | 0.0046 | 0.0062 | 0.0079 | 76% |
| Sn–O | 2.178 | 1 | 0.0031 | 0.0033 | 0.0040 | 0.0051 | 0.0069 | 0.0088 | 70% |
| Sn–O | 2.217 | 1 | 0.0037 | 0.0040 | 0.0051 | 0.0067 | 0.0093 | 0.0121 | 68% |
| Mg–F | 1.943 | 1 | 0.0035 | 0.0036 | 0.0041 | 0.0048 | 0.0063 | 0.0080 | 67% |
| Mg–F | 1.948 | 1 | 0.0035 | 0.0036 | 0.0041 | 0.0049 | 0.0065 | 0.0082 | 68% |
| Mg–F | 1.949 | 1 | 0.0036 | 0.0037 | 0.0043 | 0.0052 | 0.0068 | 0.0086 | 68% |
| Mg–F | 1.952 | 1 | 0.0036 | 0.0037 | 0.0042 | 0.0050 | 0.0066 | 0.0084 | 70% |
| Mg–F | 1.954 | 1 | 0.0037 | 0.0038 | 0.0043 | 0.0052 | 0.0069 | 0.0088 | 68% |
| Mg–F | 1.957 | 1 | 0.0037 | 0.0038 | 0.0044 | 0.0053 | 0.0070 | 0.0088 | 70% |
| Mg–F | 1.960 | 1 | 0.0036 | 0.0037 | 0.0042 | 0.0051 | 0.0067 | 0.0085 | 67% |
| Mg–F | 1.961 | 1 | 0.0037 | 0.0038 | 0.0044 | 0.0054 | 0.0071 | 0.0090 | 67% |
| Mg–F | 1.966 | 1 | 0.0038 | 0.0039 | 0.0045 | 0.0054 | 0.0072 | 0.0092 | 65% |
| Mg–F | 1.967 | 1 | 0.0038 | 0.0040 | 0.0047 | 0.0057 | 0.0076 | 0.0097 | 65% |
| Mg–F | 1.968 | 1 | 0.0037 | 0.0039 | 0.0044 | 0.0054 | 0.0071 | 0.0091 | 65% |
| Mg–F | 1.968 | 1 | 0.0039 | 0.0040 | 0.0046 | 0.0057 | 0.0075 | 0.0096 | 69% |
| Mg–F | 1.968 | 1 | 0.0038 | 0.0039 | 0.0045 | 0.0055 | 0.0072 | 0.0092 | 63% |
| Mg–F | 1.969 | 1 | 0.0037 | 0.0038 | 0.0043 | 0.0051 | 0.0068 | 0.0085 | 61% |
| Mg–F | 1.982 | 1 | 0.0038 | 0.0040 | 0.0046 | 0.0057 | 0.0075 | 0.0096 | 63% |
| Mg–F | 1.986 | 1 | 0.0041 | 0.0043 | 0.0050 | 0.0062 | 0.0084 | 0.0107 | 64% |
| Mg–F | 1.995 | 1 | 0.0041 | 0.0043 | 0.0050 | 0.0063 | 0.0084 | 0.0108 | 64% |
| Mg–F | 2.000 | 1 | 0.0041 | 0.0042 | 0.0050 | 0.0061 | 0.0082 | 0.0105 | 59% |
| Mg–F | 2.003 | 1 | 0.0044 | 0.0045 | 0.0054 | 0.0068 | 0.0093 | 0.0119 | 61% |
| Mg–F | 2.009 | 1 | 0.0042 | 0.0044 | 0.0052 | 0.0066 | 0.0089 | 0.0113 | 62% |
| Mg–F | 2.016 | 1 | 0.0041 | 0.0043 | 0.0051 | 0.0063 | 0.0085 | 0.0109 | 52% |
| Mg–F | 2.018 | 1 | 0.0043 | 0.0044 | 0.0053 | 0.0066 | 0.0090 | 0.0115 | 57% |
| Mg–F | 2.027 | 1 | 0.0045 | 0.0047 | 0.0057 | 0.0072 | 0.0099 | 0.0127 | 57% |
| Mg–F | 2.032 | 1 | 0.0044 | 0.0046 | 0.0056 | 0.0071 | 0.0096 | 0.0123 | 56% |
| Mg–F | 2.037 | 1 | 0.0047 | 0.0050 | 0.0062 | 0.0079 | 0.0109 | 0.0140 | 60% |
| Mg–F | 2.044 | 1 | 0.0046 | 0.0049 | 0.0059 | 0.0076 | 0.0104 | 0.0134 | 53% |
| Mg–F | 2.056 | 1 | 0.0047 | 0.0050 | 0.0062 | 0.0079 | 0.0109 | 0.0140 | 45% |
| Mg–F | 2.064 | 1 | 0.0050 | 0.0055 | 0.0070 | 0.0092 | 0.0128 | 0.0166 | 49% |
| Mg–F | 2.078 | 1 | 0.0050 | 0.0054 | 0.0068 | 0.0088 | 0.0122 | 0.0158 | 49% |
| Zn–F | 1.912 | 1 | 0.0026 | 0.0027 | 0.0030 | 0.0036 | 0.0048 | 0.0060 | 76% |
| Zn–F | 1.914 | 1 | 0.0026 | 0.0027 | 0.0030 | 0.0036 | 0.0047 | 0.0059 | 76% |
| Zn–F | 1.920 | 1 | 0.0026 | 0.0027 | 0.0030 | 0.0036 | 0.0047 | 0.0060 | 77% |
| Zn–F | 1.922 | 1 | 0.0028 | 0.0029 | 0.0034 | 0.0042 | 0.0056 | 0.0072 | 72% |
| Zn–F | 1.957 | 1 | 0.0030 | 0.0031 | 0.0036 | 0.0044 | 0.0060 | 0.0076 | 78% |
| Zn–F | 1.962 | 1 | 0.0029 | 0.0031 | 0.0037 | 0.0047 | 0.0063 | 0.0081 | 69% |
| Zn–F | 1.967 | 1 | 0.0029 | 0.0031 | 0.0038 | 0.0047 | 0.0064 | 0.0081 | 70% |
| Zn–F | 1.968 | 1 | 0.0029 | 0.0031 | 0.0036 | 0.0045 | 0.0060 | 0.0077 | 70% |
| Zn–F | 1.971 | 1 | 0.0030 | 0.0032 | 0.0038 | 0.0048 | 0.0064 | 0.0082 | 70% |
| Zn–F | 1.980 | 1 | 0.0031 | 0.0032 | 0.0039 | 0.0050 | 0.0068 | 0.0087 | 68% |
| Zn–F | 1.983 | 1 | 0.0031 | 0.0033 | 0.0039 | 0.0049 | 0.0067 | 0.0086 | 76% |
| Zn–F | 2.000 | 1 | 0.0031 | 0.0034 | 0.0043 | 0.0054 | 0.0075 | 0.0096 | 64% |
| Zn–F | 2.000 | 1 | 0.0032 | 0.0034 | 0.0042 | 0.0053 | 0.0072 | 0.0093 | 63% |
| Zn–F | 2.000 | 1 | 0.0032 | 0.0034 | 0.0042 | 0.0053 | 0.0073 | 0.0094 | 64% |
| Zn–F | 2.002 | 1 | 0.0034 | 0.0036 | 0.0045 | 0.0058 | 0.0081 | 0.0104 | 68% |
| Zn–F | 2.040 | 1 | 0.0037 | 0.0040 | 0.0051 | 0.0067 | 0.0094 | 0.0121 | 61% |
| Zn–F | 2.044 | 1 | 0.0039 | 0.0043 | 0.0057 | 0.0076 | 0.0106 | 0.0138 | 61% |
| Zn–F | 2.045 | 1 | 0.0037 | 0.0041 | 0.0054 | 0.0071 | 0.0099 | 0.0129 | 66% |
| Zn–F | 2.060 | 1 | 0.0038 | 0.0042 | 0.0055 | 0.0073 | 0.0102 | 0.0133 | 60% |
| Zn–F | 2.070 | 1 | 0.0043 | 0.0049 | 0.0068 | 0.0092 | 0.0130 | 0.0170 | 60% |
| Zn–F | 2.071 | 1 | 0.0045 | 0.0052 | 0.0073 | 0.0098 | 0.0140 | 0.0184 | 57% |
| Zn–F | 2.076 | 1 | 0.0041 | 0.0047 | 0.0064 | 0.0086 | 0.0122 | 0.0159 | 55% |
| Zn–F | 2.085 | 1 | 0.0041 | 0.0045 | 0.0059 | 0.0079 | 0.0111 | 0.0145 | 61% |
| Zn–F | 2.088 | 1 | 0.0043 | 0.0049 | 0.0068 | 0.0091 | 0.0130 | 0.0170 | 65% |
| Zn–F | 2.103 | 1 | 0.0040 | 0.0045 | 0.0060 | 0.0080 | 0.0113 | 0.0147 | 52% |
| Zn–F | 2.109 | 1 | 0.0043 | 0.0048 | 0.0066 | 0.0089 | 0.0127 | 0.0166 | 48% |
| Zn–F | 2.128 | 1 | 0.0047 | 0.0055 | 0.0080 | 0.0109 | 0.0156 | 0.0205 | 55% |
| Zn–F | 2.136 | 1 | 0.0048 | 0.0058 | 0.0085 | 0.0116 | 0.0167 | 0.0220 | 47% |
| Zn–F | 2.143 | 1 | 0.0046 | 0.0053 | 0.0075 | 0.0102 | 0.0145 | 0.0190 | 47% |
| Zn–F | 2.152 | 1 | 0.0050 | 0.0062 | 0.0092 | 0.0128 | 0.0185 | 0.0243 | 33% |
| Zn–F | 2.164 | 1 | 0.0057 | 0.0085 | 0.0139 | 0.0198 | 0.0289 | 0.0382 | 19% |
| Zn–F | 2.170 | 1 | 0.0058 | 0.0077 | 0.0121 | 0.0172 | 0.0250 | 0.0330 | 28% |
| Zn–F | 2.177 | 1 | 0.0054 | 0.0068 | 0.0103 | 0.0144 | 0.0209 | 0.0275 | 42% |
| Zn–F | 2.199 | 1 | 0.0057 | 0.0073 | 0.0113 | 0.0159 | 0.0231 | 0.0304 | 33% |
| Zn–F | 2.210 | 1 | 0.0072 | 0.0114 | 0.0195 | 0.0282 | 0.0416 | 0.0551 | −1% |
| Zn–F | 2.218 | 1 | 0.0056 | 0.0071 | 0.0110 | 0.0155 | 0.0226 | 0.0297 | 33% |
| Zn–F | 2.225 | 1 | 0.0057 | 0.0075 | 0.0117 | 0.0165 | 0.0241 | 0.0317 | 23% |
| Zn–F | 2.262 | 1 | 0.0059 | 0.0082 | 0.0131 | 0.0186 | 0.0272 | 0.0360 | 17% |
| Zn–F | 2.338 | 1 | 0.0076 | 0.0127 | 0.0219 | 0.0318 | 0.0470 | 0.0624 | −5% |
| Sn–F | 2.059 | 1 | 0.0024 | 0.0025 | 0.0028 | 0.0034 | 0.0045 | 0.0057 | 84% |
| Sn–F | 2.071 | 1 | 0.0025 | 0.0026 | 0.0030 | 0.0037 | 0.0049 | 0.0062 | 88% |
| Sn–F | 2.137 | 1 | 0.0030 | 0.0031 | 0.0038 | 0.0049 | 0.0067 | 0.0086 | 78% |
| Sn–F | 2.205 | 1 | 0.0039 | 0.0045 | 0.0062 | 0.0084 | 0.0119 | 0.0156 | 64% |
| Sn–F | 2.210 | 1 | 0.0037 | 0.0044 | 0.0062 | 0.0084 | 0.0120 | 0.0156 | 61% |
| Sn–F | 2.283 | 1 | 0.0041 | 0.0049 | 0.0070 | 0.0096 | 0.0138 | 0.0180 | 56% |
| Sn–F | 2.310 | 1 | 0.0042 | 0.0051 | 0.0074 | 0.0101 | 0.0145 | 0.0191 | 55% |
| Sn–F | 2.355 | 1 | 0.0061 | 0.0096 | 0.0162 | 0.0233 | 0.0343 | 0.0454 | 20% |
| Sn–F | 2.461 | 1 | 0.0074 | 0.0134 | 0.0238 | 0.0347 | 0.0514 | 0.0683 | −1% |
| Sn–F | 2.464 | 1 | 0.0092 | 0.0195 | 0.0358 | 0.0527 | 0.0783 | 0.1041 | −18% |
| Sn–F | 2.479 | 1 | 0.0052 | 0.0066 | 0.0101 | 0.0142 | 0.0207 | 0.0273 | 40% |
| Sn–F | 2.604 | 1 | 0.0072 | 0.0137 | 0.0243 | 0.0355 | 0.0527 | 0.0699 | −1% |
| Sn–F | 2.650 | 1 | 0.0066 | 0.0098 | 0.0165 | 0.0238 | 0.0350 | 0.0464 | 26% |

Where a shell is narrow, a measurement sees its thermal σ² and the static variance of its lengths added together. By kind, and split at any gap of over 0.2 Å, these are:

| Pair | Contacts in the primitive cell | Mean length (Å) | Static variance (Å²) | Thermal σ² at 20 K (Å²) | At 300 K | Range of lengths (Å) | Range of σ² at 300 K |
| --- | --- | --- | --- | --- | --- | --- | --- |
| Mg–O | 1 | 2.059 | 0.0000 | 0.0041 | 0.0061 | 2.059 to 2.059 | 0.0061 to 0.0061 |
| Zn–O | 7 | 1.991 | 0.0030 | 0.0031 | 0.0048 | 1.920 to 2.054 | 0.0034 to 0.0061 |
| Sn–O | 7 | 2.129 | 0.0024 | 0.0029 | 0.0046 | 2.065 to 2.217 | 0.0033 to 0.0067 |
| Mg–F | 29 | 1.992 | 0.0015 | 0.0041 | 0.0062 | 1.943 to 2.078 | 0.0048 to 0.0092 |
| Zn–F | 39 | 2.071 | 0.0110 | 0.0042 | 0.0098 | 1.912 to 2.338 | 0.0036 to 0.0318 |
| Sn–F | 13 | 2.330 | 0.0343 | 0.0050 | 0.0179 | 2.059 to 2.650 | 0.0034 to 0.0527 |

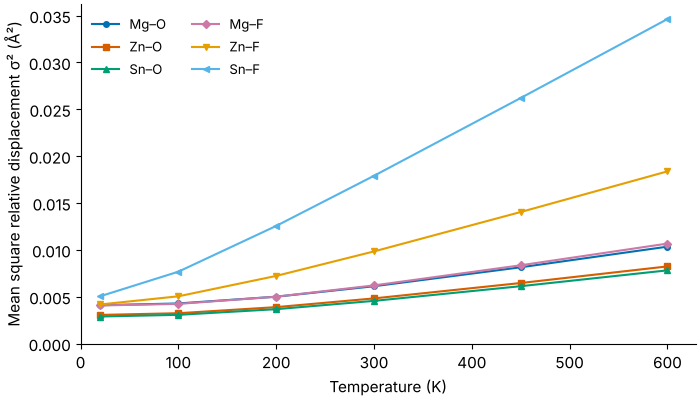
The mean σ² of each kind of near contact in S6. A stiff bond has a small value that rises slowly.

#### Pair distribution

Every pair within 13.5 Å adds a Gaussian of variance σ² at its distance. With ρᵢⱼ(r) the pairs of two elements per Å and per atom, each counted from both of its atoms, ρ the atoms per Å³ and w an element's weight, G(r) = Σ wᵢ·wⱼ·ρᵢⱼ(r)/(⟨w⟩²·r) − 4πr·ρ. Here ρ = 1/12.785. For X-rays w is taken as the atomic number, and for neutrons it is the natural element's scattering length in pymatgen's table. At 300 K, in 1/Å²:

| r (Å) | X-rays | neutrons |
| --- | --- | --- |
| 1.20 | −1.18 | −1.18 |
| 1.30 | −1.28 | −1.28 |
| 1.40 | −1.38 | −1.38 |
| 1.50 | −1.47 | −1.47 |
| 1.60 | −1.57 | −1.57 |
| 1.70 | −1.67 | −1.66 |
| 1.80 | −1.48 | −1.35 |
| 1.90 | 0.65 | 1.68 |
| 2.00 | 2.48 | 3.94 |
| 2.10 | 2.00 | 2.27 |
| 2.20 | 0.13 | −0.07 |
| 2.30 | −1.08 | −1.26 |
| 2.40 | −1.63 | −1.61 |
| 2.50 | −1.71 | −1.11 |
| 2.60 | −1.48 | 0.05 |
| 2.70 | −1.23 | 1.08 |
| 2.80 | −1.19 | 1.24 |
| 2.90 | −1.33 | 0.77 |
| 3.00 | −1.37 | 0.20 |
| 3.10 | −0.63 | −0.03 |
| 3.20 | 0.96 | −0.14 |
| 3.30 | 2.03 | −0.44 |
| 3.40 | 1.81 | −0.60 |
| 3.50 | 1.52 | −0.32 |
| 3.60 | 1.90 | 0.25 |
| 3.70 | 2.30 | 0.62 |
| 3.80 | 1.68 | 0.48 |
| 3.90 | 0.50 | 0.03 |
| 4.00 | 0.02 | −0.24 |
| 4.10 | 0.04 | −0.34 |
| 4.20 | −0.05 | −0.41 |
| 4.30 | −0.23 | −0.40 |
| 4.40 | −0.28 | −0.24 |
| 4.50 | −0.13 | 0.08 |
| 4.60 | 0.01 | 0.36 |
| 4.70 | −0.14 | 0.41 |
| 4.80 | −0.41 | 0.32 |
| 4.90 | −0.56 | 0.20 |
| 5.00 | −0.65 | 0.04 |
| 5.10 | −0.89 | −0.21 |
| 5.20 | −1.17 | −0.38 |
| 5.30 | −1.27 | −0.23 |
| 5.40 | −1.14 | 0.13 |
| 5.50 | −0.80 | 0.40 |
| 5.60 | −0.31 | 0.39 |
| 5.70 | 0.06 | 0.06 |
| 5.80 | −0.04 | −0.40 |
| 5.90 | −0.37 | −0.72 |
| 6.00 | −0.29 | −0.75 |
| 6.10 | 0.19 | −0.57 |
| 6.20 | 0.64 | −0.30 |
| 6.30 | 1.00 | 0.04 |
| 6.40 | 1.47 | 0.47 |
| 6.50 | 1.53 | 0.66 |
| 6.60 | 0.77 | 0.30 |
| 6.70 | 0.17 | −0.11 |
| 6.80 | 0.27 | −0.18 |
| 6.90 | 0.50 | −0.04 |
| 7.00 | 0.48 | 0.11 |
| 7.10 | 0.30 | 0.28 |
| 7.20 | 0.13 | 0.44 |
| 7.30 | 0.02 | 0.55 |
| 7.40 | −0.21 | 0.48 |
| 7.50 | −0.61 | 0.24 |
| 7.60 | −0.85 | 0.01 |
| 7.70 | −0.77 | −0.09 |
| 7.80 | −0.48 | −0.08 |
| 7.90 | −0.08 | −0.04 |
| 8.00 | 0.25 | −0.04 |

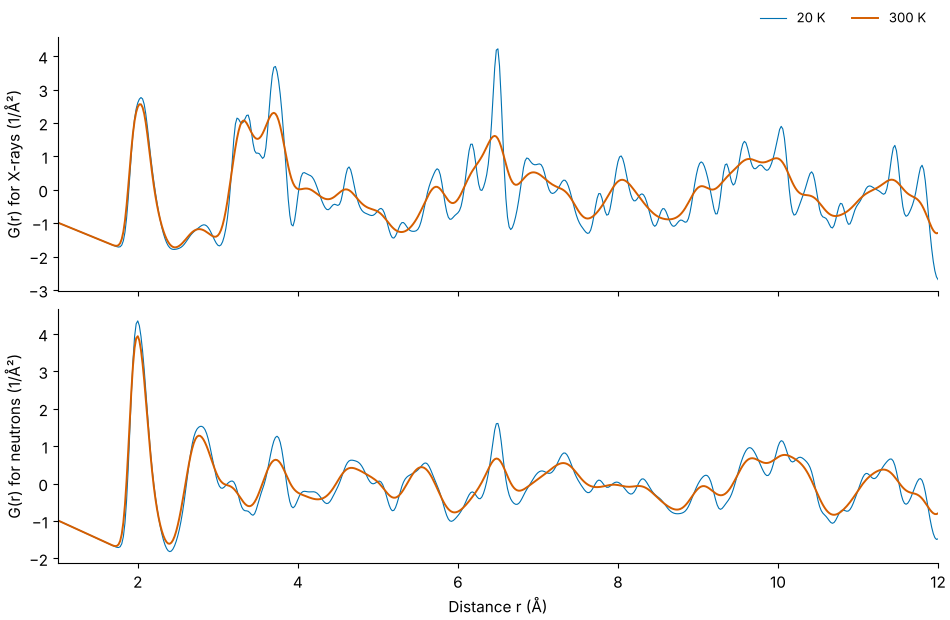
The reduced pair distribution function of S6 at 20 and 300 K, weighted for X-rays and for neutrons. The peaks' widths come from harmonic vibration alone, with no instrument's blur.

#### Kinetic energies and isotopes

An atom's kinetic energy K is half of its share of every mode's energy, and its mean force constant is its mass times its mean square angular frequency. K exceeds the classical 3kT/2 by an amount that, when hot, goes as the force constant over the mass, so among one element's sites the stiffest draws the heavy isotopes most. Modes too soft to count elsewhere are given their classical energy here. For a nominal isotope one unit heavier than the element's mean mass m, whether or not it has one, ln β = (K/kT − 3/2)/(m + 1), to first order in the mass. For the first site below at 300 K that is (54.868/25.852 − 1.5)/(16.00 + 1) = 36.61×10⁻³. Between two phases at equilibrium the difference of their 1000 ln β is the vibrational part of the fractionation, per thousand. In the heaviest elements the nucleus's size matters more.

| Element | Atoms | Nearest neighbour (Å) | K at 20 K (meV) | K at 300 K | K at 600 K | Force constant (N/m) | 1000 ln β at 300 K | At 600 K |
| --- | --- | --- | --- | --- | --- | --- | --- | --- |
| O | 1 | 1.920 | 43.622 | 54.868 | 86.208 | 225 | 36.61 | 9.84 |
| O | 1 | 2.023 | 42.049 | 53.734 | 85.544 | 208 | 34.03 | 9.09 |
| O | 1 | 1.939 | 37.878 | 52.036 | 84.677 | 185 | 30.17 | 8.10 |
| O | 1 | 1.929 | 41.369 | 53.428 | 85.402 | 204 | 33.34 | 8.93 |
| F | 1 | 1.948 | 27.401 | 46.289 | 81.509 | 121 | 14.53 | 3.82 |
| F | 1 | 1.968 | 27.348 | 46.042 | 81.359 | 116 | 14.05 | 3.68 |
| F | 1 | 1.920 | 26.604 | 46.098 | 81.408 | 118 | 14.16 | 3.73 |
| F | 1 | 2.056 | 25.189 | 44.645 | 80.587 | 92 | 11.35 | 2.93 |
| F | 1 | 1.952 | 28.405 | 46.530 | 81.618 | 124 | 15.00 | 3.93 |
| F | 1 | 1.995 | 27.085 | 45.713 | 81.166 | 110 | 13.41 | 3.49 |
| F | 1 | 1.969 | 28.551 | 46.372 | 81.517 | 121 | 14.69 | 3.83 |
| F | 1 | 1.949 | 27.098 | 45.882 | 81.268 | 114 | 13.74 | 3.59 |
| F | 1 | 1.968 | 25.415 | 45.400 | 81.022 | 106 | 12.81 | 3.35 |
| F | 1 | 2.060 | 27.078 | 45.658 | 81.127 | 109 | 13.31 | 3.45 |
| F | 1 | 1.968 | 27.755 | 45.991 | 81.313 | 115 | 13.95 | 3.63 |
| F | 1 | 1.914 | 25.029 | 45.309 | 80.983 | 105 | 12.63 | 3.31 |
| F | 1 | 1.960 | 28.835 | 46.701 | 81.707 | 127 | 15.33 | 4.01 |
| F | 1 | 1.961 | 26.379 | 45.947 | 81.324 | 116 | 13.87 | 3.64 |
| F | 1 | 1.943 | 27.341 | 46.019 | 81.347 | 116 | 14.01 | 3.67 |
| F | 1 | 2.064 | 24.104 | 44.430 | 80.483 | 89 | 10.93 | 2.83 |
| F | 1 | 1.980 | 24.568 | 44.952 | 80.780 | 99 | 11.94 | 3.12 |
| F | 1 | 1.983 | 26.898 | 45.710 | 81.167 | 110 | 13.41 | 3.49 |
| F | 1 | 1.962 | 28.131 | 46.461 | 81.585 | 123 | 14.86 | 3.90 |
| F | 1 | 1.971 | 26.866 | 45.664 | 81.141 | 110 | 13.32 | 3.47 |
| F | 1 | 2.071 | 23.711 | 44.044 | 80.268 | 83 | 10.19 | 2.62 |
| F | 1 | 1.922 | 24.855 | 44.911 | 80.752 | 98 | 11.86 | 3.09 |
| F | 1 | 2.000 | 26.621 | 45.488 | 81.043 | 106 | 12.98 | 3.37 |
| F | 1 | 1.957 | 26.398 | 45.909 | 81.295 | 115 | 13.79 | 3.62 |
| F | 1 | 2.044 | 20.513 | 43.092 | 79.785 | 68 | 8.34 | 2.16 |
| F | 1 | 2.009 | 26.618 | 45.500 | 81.049 | 107 | 13.00 | 3.38 |
| F | 1 | 1.912 | 25.605 | 45.533 | 81.101 | 109 | 13.07 | 3.43 |
| F | 1 | 2.016 | 27.356 | 45.795 | 81.206 | 111 | 13.57 | 3.53 |
| Mg | 1 | 1.949 | 31.089 | 47.629 | 82.192 | 182 | 13.53 | 3.54 |
| Mg | 1 | 1.948 | 33.055 | 48.696 | 82.776 | 205 | 15.16 | 3.99 |
| Mg | 1 | 1.961 | 31.467 | 47.707 | 82.226 | 183 | 13.65 | 3.57 |
| Mg | 1 | 1.952 | 32.685 | 48.483 | 82.658 | 200 | 14.84 | 3.90 |
| Mg | 1 | 1.943 | 31.754 | 47.914 | 82.343 | 188 | 13.97 | 3.66 |
| Zn | 1 | 1.957 | 17.839 | 42.152 | 79.291 | 182 | 1.97 | 0.51 |
| Zn | 1 | 2.000 | 16.889 | 41.752 | 79.081 | 159 | 1.73 | 0.44 |
| Zn | 1 | 2.000 | 17.206 | 41.943 | 79.182 | 170 | 1.84 | 0.47 |
| Zn | 1 | 1.912 | 17.092 | 42.125 | 79.288 | 182 | 1.95 | 0.50 |
| Zn | 1 | 1.914 | 17.092 | 42.062 | 79.253 | 178 | 1.91 | 0.49 |
| Zn | 1 | 1.922 | 16.544 | 41.942 | 79.198 | 173 | 1.84 | 0.48 |
| Zn | 1 | 1.920 | 17.368 | 42.069 | 79.254 | 178 | 1.92 | 0.49 |
| Zn | 1 | 1.920 | 17.038 | 42.072 | 79.263 | 179 | 1.92 | 0.50 |
| Sn | 1 | 2.059 | 11.182 | 40.430 | 78.406 | 162 | 0.53 | 0.14 |
| Sn | 1 | 2.065 | 11.311 | 40.507 | 78.450 | 170 | 0.56 | 0.14 |
| Sn | 1 | 2.096 | 11.413 | 40.453 | 78.418 | 164 | 0.54 | 0.14 |
| Sn | 1 | 2.071 | 11.735 | 40.622 | 78.509 | 181 | 0.60 | 0.15 |
| Sn | 1 | 2.096 | 12.789 | 40.761 | 78.577 | 194 | 0.64 | 0.16 |

### Limits

As a test, six supercells were drawn from the harmonic phonons' own distribution of displacements, with zero-point motion. This is the rms force that the harmonic constants miss in them, as a share of the whole, at the first of 100, 300 and 600 K where it passes 40%. The test's supercell is smaller than the phonons', and has harmonic constants of its own. A large share need not shift an element's mean frequency much.

| T (K) | All atoms of S6 | O | F | Mg | Zn | Sn |
| --- | --- | --- | --- | --- | --- | --- |
| 300 | 36% | 26% | 35% | 32% | 39% | 44% |
| 600 | 53% | 33% | 53% | 39% | 53% | 65% |

The motion is harmonic, so the peaks are symmetric. These values have no error bar of their own. In S6 53% of the rms force at 600 K isn't harmonic, so its values at that temperature and above are rough. For Sn in S6 44% of the rms force isn't harmonic at 300 K, so that element's motion is rough from there. No separate long-range electric term is added to the phonons, so the splitting of longitudinal from transverse optical modes is missing at Γ and rough near it.

## Optical properties of Mg5Zn8Sn5O4F28 in polymorph S6

It is one ordered structure, in space group P1.

#### Set-up

The cell has 50 atoms, and these vectors in Å, which fix the axes x, y and z and all fractional coordinates: a₁ = (6.4696, -0.0146, -0.0036); a₂ = (0.9334, 10.0145, -0.0008); a₃ = (0.0317, 3.5117, 9.7855). The ground state is that of r²SCAN+rVV10 in VASP, at 600 eV on a 3×2×2 mesh, with 396 valence electrons.

```
       N       E                     dE             d eps       ncg     rms          rms(c)
DAV:   1    -0.448148290344E+03   -0.44815E+03   -0.90614E+00  7664   0.298E+01    0.276E+00
DAV:   2    -0.448049590873E+03    0.98699E-01   -0.75288E-01  5776   0.184E+01    0.147E+00
DAV:   3    -0.448046209921E+03    0.33810E-02   -0.44810E-01  5888   0.131E+01    0.740E-01
DAV:   4    -0.448057767317E+03   -0.11557E-01   -0.17648E-01  5936   0.799E+00    0.583E-01
DAV:   5    -0.448084385210E+03   -0.26618E-01   -0.28025E-01  7680   0.352E+00    0.501E-01
DAV:   6    -0.448084704020E+03   -0.31881E-03   -0.23253E-02  6072   0.265E+00    0.226E-01
DAV:   7    -0.448085936246E+03   -0.12322E-02   -0.24801E-02  7792   0.126E+00    0.210E-01
DAV:   8    -0.448085316436E+03    0.61981E-03   -0.72502E-03  6880   0.116E+00    0.866E-02
DAV:   9    -0.448085366500E+03   -0.50064E-04   -0.15329E-03  5712   0.806E-01    0.820E-02
DAV:  10    -0.448085194927E+03    0.17157E-03   -0.14822E-03  6656   0.356E-01    0.318E-02
DAV:  11    -0.448085188551E+03    0.63763E-05   -0.16733E-04  5248   0.160E-01    0.129E-02
DAV:  12    -0.448085144714E+03    0.43837E-04   -0.76180E-05  4232   0.158E-01    0.798E-03
DAV:  13    -0.448085127147E+03    0.17566E-04   -0.32770E-05  2976   0.109E-01    0.568E-03
DAV:  14    -0.448085120294E+03    0.68532E-05   -0.14837E-05  2816   0.512E-02
   1 F= -.44808512E+03 E0= -.44808512E+03  d E =-.552156E-32
```

Its density was then held while many empty bands were found on other meshes. ε₂ is the sum of the squared dipoles of all the vertical transitions at each energy, integrated by tetrahedra, and ε₁ follows from it by the Kramers–Kronig relation. This treats electrons and holes as independent, so it has no excitons, no local fields and no transitions that need a phonon. These are the optical run's main settings.

```
ENCUT = 600
NBANDS = 383
ISMEAR = -5
SIGMA = 0.03
METAGGA = R2SCAN
LUSE_VDW = True
BPARAM = 11.95
CPARAM = 0.0093
ICHARG = 11
LOPTICS = True
OMEGAMAX = 120
NEDOS = 12001
CSHIFT = 1e-06
```

#### Convergence

On the 3×2×2 mesh VASP's real part begins with the static tensor:

```
  frequency dependent      REAL DIELECTRIC FUNCTION (independent particle, no local field effects) density-density
     E(ev)        X           Y           Z          XY          YZ          ZX
    0.000000    2.851432    2.862023    3.029349    0.021247    0.091650    0.000938
```

On the 4×3×2 mesh VASP's real part begins with the static tensor:

```
  frequency dependent      REAL DIELECTRIC FUNCTION (independent particle, no local field effects) density-density
     E(ev)        X           Y           Z          XY          YZ          ZX
    0.000000    2.852173    2.861216    3.030743    0.021396    0.091439    0.000883
```

| Mesh | Distinct points | Bands | Complete to (eV) | Least direct gap (eV) | ε₁(0) along x | Along y | Along z | Mean |
| --- | --- | --- | --- | --- | --- | --- | --- | --- |
| 3×2×2 | 8 | 384 | 25.57 | 3.178 | 2.851 | 2.862 | 3.029 | 2.914 |
| 4×3×2 | 14 | 384 | 25.64 | 3.119 | 2.852 | 2.861 | 3.031 | 2.915 |

A run is complete up to its top band's lowest level, measured from the valence top. VASP rounds the number of bands up to suit its processors, so two meshes can have unlike numbers. The finer mesh is the one used from here on. As a check, the static limit was also summed directly from the dipoles at the mesh's points, as ε = 1 + (8π e²/V) Σ w r²/ΔE, where r² is the squared dipole as a mean over x, y and z, with e² = 14.400 eV Å, V = 634.15 Å³ and w each point's weight with its spins. That gives 2.916, against 2.915 from VASP. Up to 23 eV, where both runs are complete, this sum is 2.812 on the coarser mesh and 2.812 on the finer. The table shows how this sum and the oscillator strengths build up with the transitions' energy.

| Up to (eV) | ε₁(0) so far | Electrons' worth of strength |
| --- | --- | --- |
| 4 | 1.123 | 0.72 |
| 5 | 1.333 | 2.77 |
| 6 | 1.547 | 5.72 |
| 7 | 1.714 | 8.97 |
| 8 | 1.880 | 13.27 |
| 9 | 2.013 | 17.64 |
| 10 | 2.116 | 21.94 |
| 11 | 2.208 | 26.58 |
| 12 | 2.292 | 31.70 |
| 14 | 2.437 | 42.91 |
| 16 | 2.551 | 54.69 |
| 18 | 2.648 | 67.57 |
| 20 | 2.729 | 81.01 |
| 22 | 2.790 | 93.23 |
| 24 | 2.830 | 102.85 |
| 26 | 2.860 | 111.66 |
| 28 | 2.883 | 119.32 |
| 30 | 2.897 | 124.36 |
| all | 2.916 | 137.88 |

A complete set of bands would give about the cell's 396 electrons, so 258 are missing, all in transitions above 25.64 eV. One electron's strength at the energy ΔE adds (4π e² ħ²/mV)/ΔE² = 2.17 eV²/ΔE² to the static permittivity. So the permittivity here is too low, by at most 258 × 2.17/25.64² = 0.85, and by less as far as those transitions lie higher.

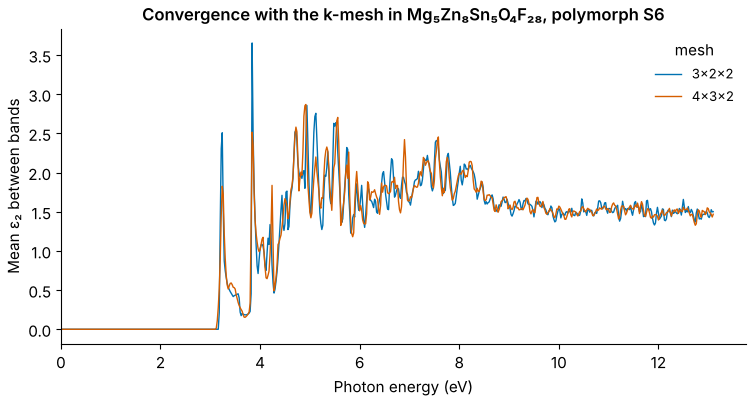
The mean ε₂ of transitions between bands on each k-mesh, as calculated, with no shift and no further smoothing.

#### The gap

The band edges were sought on the finer mesh and in a further run at the held density, at Γ and at the band edges' own points. These are VASP's levels in eV round the gap, where the edges and the least direct gap lie.

```
 k-point     8 :       0.0000    0.0000    0.5000
  band No.  band energies     occupation
    197       2.1335      2.00000
    198       2.7195      2.00000
    199       5.9679      0.00000
    200       6.1407      0.00000
 k-point     1 :       0.5000    0.3333    0.0000
  band No.  band energies     occupation
    197       2.0278      2.00000
    198       2.7106      2.00000
    199       5.8292      0.00000
    200       6.2309      0.00000
```

So r²SCAN+rVV10 has the valence top at (0, 0, 0.5) and the conduction bottom at (0.5, 0.333, 0), and its gap is 5.8292 − 2.7195 = 3.110 eV. The least direct gap is 3.119 eV, at (0.5, 0.333, 0).

A semilocal functional tends to make gaps too narrow, so the levels were calculated again in the hybrid HSE06. A gap needs fewer k-points than a spectrum does. It was run at 500 eV on a 2×2×2 mesh, with the band edges' own points added at no weight where the mesh lacks them. r²SCAN was run first with the same settings and no rVV10, to give the starting orbitals and a gap to compare with.

```
 k-point     5 :       0.0000    0.0000    0.5000
  band No.  band energies     occupation
    197       2.1522      2.00000
    198       2.7423      2.00000
    199       6.0232      0.00000
    200       6.2041      0.00000
 k-point     4 :       0.5000    0.5000    0.0000
  band No.  band energies     occupation
    197       2.0484      2.00000
    198       2.7333      2.00000
    199       5.8591      0.00000
    200       6.3096      0.00000
```

Its gap is 5.8591 − 2.7423 = 3.117 eV, and its least direct gap among these few points 3.126 eV. The hybrid then took these settings and cycles.

```
ENCUT = 500
NBANDS = 216
GGA = PE
LHFCALC = True
HFSCREEN = 0.20787
PRECFOCK = Fast
```

```
       N       E                     dE             d eps       ncg     rms          rms(c)
DAV:   1    -0.289148638565E+03   -0.28915E+03   -0.62397E+00  7776   0.625E+01    0.115E+00
DAV:   2    -0.289310144614E+03   -0.16151E+00   -0.13540E+00  7776   0.898E+00    0.102E+00
DAV:   3    -0.289317582940E+03   -0.74383E-02   -0.54618E-02  5504   0.415E+00    0.764E-01
DAV:   4    -0.289324877331E+03   -0.72944E-02   -0.56840E-02  6416   0.153E+00    0.657E-01
DAV:   5    -0.289326609660E+03   -0.17323E-02   -0.54385E-03  4288   0.109E+00    0.482E-01
DAV:   6    -0.289327499607E+03   -0.88995E-03   -0.21677E-03  2896   0.492E-01    0.363E-01
DAV:   7    -0.289328022536E+03   -0.52293E-03   -0.11283E-03  2704   0.487E-01    0.271E-01
DAV:   8    -0.289328333999E+03   -0.31146E-03   -0.86225E-04  2496   0.402E-01
   1 F= -.28932833E+03 E0= -.28932833E+03  d E =-.627994E-13
```

These are its levels at every point that was run.

```
 k-point     1 :       0.0000    0.0000    0.0000
  band No.  band energies     occupation
    197       1.5828      2.00000
    198       2.3217      2.00000
    199       6.5310      0.00000
    200       6.8830      0.00000
 k-point     2 :       0.5000    0.0000    0.0000
  band No.  band energies     occupation
    197       1.5725      2.00000
    198       2.3387      2.00000
    199       6.3132      0.00000
    200       6.6146      0.00000
 k-point     3 :       0.0000    0.5000    0.0000
  band No.  band energies     occupation
    197       1.5760      2.00000
    198       2.3221      2.00000
    199       6.5241      0.00000
    200       6.6845      0.00000
 k-point     4 :       0.5000    0.5000    0.0000
  band No.  band energies     occupation
    197       1.5768      2.00000
    198       2.3328      2.00000
    199       6.1657      0.00000
    200       6.6081      0.00000
 k-point     5 :       0.0000    0.0000    0.5000
  band No.  band energies     occupation
    197       1.6968      2.00000
    198       2.3490      2.00000
    199       6.2413      0.00000
    200       6.5532      0.00000
 k-point     6 :       0.5000    0.0000    0.5000
  band No.  band energies     occupation
    197       1.6350      2.00000
    198       2.3412      2.00000
    199       6.2110      0.00000
    200       6.5156      0.00000
 k-point     7 :       0.0000    0.5000    0.5000
  band No.  band energies     occupation
    197       1.6914      2.00000
    198       2.3476      2.00000
    199       6.2326      0.00000
    200       6.3662      0.00000
 k-point     8 :       0.5000    0.5000    0.5000
  band No.  band energies     occupation
    197       1.6326      2.00000
    198       2.3360      2.00000
    199       6.2026      0.00000
    200       6.4177      0.00000
 k-point     9 :       0.5000    0.3333    0.0000
  band No.  band energies     occupation
    197       1.5757      2.00000
    198       2.3342      2.00000
    199       6.2026      0.00000
    200       6.5862      0.00000
```

The valence top lies at (0, 0, 0.5) and the conduction bottom at (0.5, 0.5, 0), so the gap is 6.1657 − 2.3490 = 3.817 eV. Among these points the least direct gap is 3.833 eV, at (0.5, 0.5, 0). At the same settings the hybrid thus changes the gap by +0.700 eV. Those settings, with no rVV10, a lower cutoff and fewer points, take the gap from r²SCAN+rVV10's 3.110 to 3.117 eV, which no error bar here covers. Against the gap of the spectrum's own bands, HSE06's lies 3.8167 − 3.1097 = 0.7070 eV higher. Moving all their empty levels up by that puts their least direct gap at 3.119 + 0.707 = 3.83 eV.

For an error bar both were run again on a 2×1×1 mesh. First r²SCAN, then HSE06:

```
 k-point     2 :       0.5000    0.0000    0.0000
  band No.  band energies     occupation
    197       2.0426      2.00000
    198       2.7351      2.00000
    199       5.9894      0.00000
    200       6.3255      0.00000
 k-point     3 :       0.5000    0.3333    0.0000
  band No.  band energies     occupation
    197       2.0451      2.00000
    198       2.7311      2.00000
    199       5.8910      0.00000
    200       6.2917      0.00000
```

```
 k-point     3 :       0.5000    0.3333    0.0000
  band No.  band energies     occupation
    197       1.5729      2.00000
    198       2.3283      2.00000
    199       6.1998      0.00000
    200       6.5835      0.00000
```

Here the gaps are 5.8910 − 2.7351 = 3.156 eV and 6.1998 − 2.3283 = 3.871 eV, so the hybrid's change is +0.716 eV. HSE06's gaps on the two meshes differ by |3.8167 − 3.8715| = 0.0548 eV.

Heavy atoms' orbitals make up part of the band edges, so r²SCAN was also run with spinors and spin–orbit coupling, self-consistently on a 2×2×2 mesh with the band edges' own points added. These are the edges without the coupling, and then with it, where each level holds one electron.

```
 k-point     5 :       0.0000    0.0000    0.5000
  band No.  band energies     occupation
    197       2.1518      2.00000
    198       2.7418      2.00000
    199       6.0227      0.00000
    200       6.2040      0.00000
 k-point     4 :       0.5000    0.5000    0.0000
  band No.  band energies     occupation
    197       2.0480      2.00000
    198       2.7328      2.00000
    199       5.8589      0.00000
    200       6.3094      0.00000
```

```
 k-point     5 :       0.0000    0.0000    0.5000
  band No.  band energies     occupation
    393       2.1498      1.00000
    394       2.1498      1.00000
    395       2.7375      1.00000
    396       2.7375      1.00000
    397       5.9981      0.00000
    398       5.9981      0.00000
    399       6.1958      0.00000
    400       6.1958      0.00000
 k-point     4 :       0.5000    0.5000    0.0000
  band No.  band energies     occupation
    393       2.0458      1.00000
    394       2.0458      1.00000
    395       2.7285      1.00000
    396       2.7285      1.00000
    397       5.8464      0.00000
    398       5.8464      0.00000
    399       6.2874      0.00000
    400       6.2874      0.00000
```

The gap goes from 5.8589 − 2.7418 = 3.117 eV to 5.8464 − 2.7375 = 3.109 eV, a change of -0.008 eV. Added to HSE06's gap, that gives 3.81 eV. The spectrum below leaves the coupling out.

#### Which transitions are allowed

A transition's oscillator strength along an axis is f = ΔE |r|² / (ħ²/2m), with r the dipole between its two states, read from VASP's file WAVEDER. It is added up over degenerate levels, for one spin. ħ²/2m is 3.810 eV Å². Here and below, physical constants are CODATA's. V1 is the highest filled band and C1 the lowest empty one. Here a transition counts as allowed if f reaches 0.05 along some axis, as forbidden if it stays under 0.001, and as weak in between. These are the lowest at the points of the further run, among those from at most the 11 highest filled bands to at most the 7 lowest empty ones, with r²SCAN+rVV10's own energies.

At (0.5, 0.333, 0):

| ΔE (eV) | From | To | r² along x, y, z (Å²) | f along x | f along y | f along z | Kind |
| --- | --- | --- | --- | --- | --- | --- | --- |
| 3.119 | V1 (O p 38%, Sn s 23%, Sn p 18% and F p 15%) | C1 (Sn p 31%, Zn s 22% and F p 17%) | 0.0517, 0.0475, 0.0050 | 0.0423 | 0.0389 | 0.0041 | weak |
| 3.520 | V1 (O p 38%, Sn s 23%, Sn p 18% and F p 15%) | C2 (Sn p 45% and F p 18%) | 0.0195, 0.1143, 0.0441 | 0.0180 | 0.1056 | 0.0408 | allowed |
| 3.801 | V2 (O p 33%, Sn s 27%, F p 21% and Sn p 13%) | C1 (Sn p 31%, Zn s 22% and F p 17%) | 0.0605, 0.0056, 0.0448 | 0.0604 | 0.0056 | 0.0447 | allowed |
| 3.915 | V1 (O p 38%, Sn s 23%, Sn p 18% and F p 15%) | C3 (Sn p 51% and F p 16%) | 0.0061, 0.0232, 0.0908 | 0.0062 | 0.0239 | 0.0933 | allowed |
| 3.960 | V3 (O p 29%, Sn s 25%, F p 24% and Sn p 13%) | C1 (Sn p 31%, Zn s 22% and F p 17%) | 0.1770, 0.0861, 0.0324 | 0.1840 | 0.0895 | 0.0336 | allowed |
| 4.099 | V1 (O p 38%, Sn s 23%, Sn p 18% and F p 15%) | C4 (Sn p 55% and F p 17%) | 0.0077, 0.0241, 0.0095 | 0.0083 | 0.0259 | 0.0102 | weak |
| 4.203 | V2 (O p 33%, Sn s 27%, F p 21% and Sn p 13%) | C2 (Sn p 45% and F p 18%) | 0.0173, 0.0198, 0.0203 | 0.0191 | 0.0219 | 0.0224 | weak |
| 4.249 | V1 (O p 38%, Sn s 23%, Sn p 18% and F p 15%) | C5 (Sn p 47%, F p 17% and Zn s 11%) | 0.0345, 0.0168, 0.0120 | 0.0384 | 0.0187 | 0.0133 | weak |
| 4.361 | V3 (O p 29%, Sn s 25%, F p 24% and Sn p 13%) | C2 (Sn p 45% and F p 18%) | 0.1372, 0.0395, 0.0553 | 0.1570 | 0.0452 | 0.0634 | allowed |
| 4.376 | V1 (O p 38%, Sn s 23%, Sn p 18% and F p 15%) | C6 (Sn p 40%, F p 17% and Zn s 16%) | 0.0496, 0.0013, 0.0394 | 0.0570 | 0.0014 | 0.0453 | allowed |
| 4.408 | V4 (O p 32%, F p 27%, Sn s 16% and Sn p 11%) | C1 (Sn p 31%, Zn s 22% and F p 17%) | 0.3140, 0.0265, 0.0028 | 0.3632 | 0.0306 | 0.0032 | allowed |
| 4.586 | V1 (O p 38%, Sn s 23%, Sn p 18% and F p 15%) | C7 (Sn p 49% and F p 16%) | 0.0307, 0.0402, 0.2429 | 0.0370 | 0.0484 | 0.2923 | allowed |

At (0.5, 0, 0):

| ΔE (eV) | From | To | r² along x, y, z (Å²) | f along x | f along y | f along z | Kind |
| --- | --- | --- | --- | --- | --- | --- | --- |
| 3.212 | V1 (O p 39%, Sn s 24%, Sn p 19% and F p 15%) | C1 (Sn p 32%, Zn s 21% and F p 18%) | 0.0112, 0.0617, 0.0066 | 0.0095 | 0.0520 | 0.0055 | allowed |
| 3.552 | V1 (O p 39%, Sn s 24%, Sn p 19% and F p 15%) | C2 (Sn p 42%, F p 18% and Zn s 12%) | 0.0559, 0.2017, 0.0430 | 0.0522 | 0.1880 | 0.0401 | allowed |
| 3.838 | V1 (O p 39%, Sn s 24%, Sn p 19% and F p 15%) | C3 (Sn p 41%, F p 18% and Zn s 11%) | 0.0074, 0.0004, 0.0463 | 0.0075 | 0.0004 | 0.0467 | weak |
| 3.902 | V2 (O p 33%, Sn s 27%, F p 21% and Sn p 12%) | C1 (Sn p 32%, Zn s 21% and F p 18%) | 0.0411, 0.0083, 0.0050 | 0.0421 | 0.0085 | 0.0051 | weak |
| 4.067 | V3 (O p 29%, Sn s 25%, F p 24% and Sn p 13%) | C1 (Sn p 32%, Zn s 21% and F p 18%) | 0.1711, 0.0120, 0.0073 | 0.1826 | 0.0128 | 0.0077 | allowed |
| 4.077 | V1 (O p 39%, Sn s 24%, Sn p 19% and F p 15%) | C4 (Sn p 55% and F p 16%) | 0.0893, 0.0060, 0.0336 | 0.0956 | 0.0064 | 0.0359 | allowed |
| 4.241 | V2 (O p 33%, Sn s 27%, F p 21% and Sn p 12%) | C2 (Sn p 42%, F p 18% and Zn s 12%) | 0.1351, 0.0039, 0.0066 | 0.1504 | 0.0043 | 0.0073 | allowed |
| 4.248 | V1 (O p 39%, Sn s 24%, Sn p 19% and F p 15%) | C5 (Sn p 52% and F p 16%) | 0.0138, 0.0081, 0.0818 | 0.0154 | 0.0091 | 0.0912 | allowed |
| 4.347 | V1 (O p 39%, Sn s 24%, Sn p 19% and F p 15%) | C6 (Sn p 44%, F p 18% and Zn s 17%) | 0.0565, 0.0657, 0.0374 | 0.0644 | 0.0749 | 0.0427 | allowed |
| 4.406 | V3 (O p 29%, Sn s 25%, F p 24% and Sn p 13%) | C2 (Sn p 42%, F p 18% and Zn s 12%) | 0.0423, 0.0481, 0.1629 | 0.0489 | 0.0557 | 0.1884 | allowed |
| 4.501 | V4 (O p 32%, F p 27%, Sn s 16% and Zn d 11%) | C1 (Sn p 32%, Zn s 21% and F p 18%) | 0.2652, 0.0161, 0.0033 | 0.3134 | 0.0191 | 0.0039 | allowed |
| 4.511 | V1 (O p 39%, Sn s 24%, Sn p 19% and F p 15%) | C7 (Sn p 52% and F p 17%) | 0.0296, 0.1667, 0.1498 | 0.0351 | 0.1973 | 0.1774 | allowed |

At Γ:

| ΔE (eV) | From | To | r² along x, y, z (Å²) | f along x | f along y | f along z | Kind |
| --- | --- | --- | --- | --- | --- | --- | --- |
| 3.466 | V1 (O p 38%, Sn s 23%, Sn p 19% and F p 15%) | C1 (Sn p 41%, F p 17% and Zn s 16%) | 0.0035, 0.1443, 0.0277 | 0.0032 | 0.1313 | 0.0252 | allowed |
| 3.798 | V1 (O p 38%, Sn s 23%, Sn p 19% and F p 15%) | C2 (Sn p 34%, Zn s 23% and F p 22%) | 0.0038, 0.2042, 0.0001 | 0.0038 | 0.2036 | 0.0001 | allowed |
| 3.864 | V1 (O p 38%, Sn s 23%, Sn p 19% and F p 15%) | C3 (Zn s 30%, Sn p 25% and F p 17%) | 0.0000, 0.0103, 0.0643 | 0.0000 | 0.0104 | 0.0652 | allowed |
| 4.007 | V1 (O p 38%, Sn s 23%, Sn p 19% and F p 15%) | C4 (Sn p 47%, F p 15% and Zn s 14%) | 0.0057, 0.0005, 0.0416 | 0.0060 | 0.0006 | 0.0438 | weak |
| 4.086 | V1 (O p 38%, Sn s 23%, Sn p 19% and F p 15%) | C5 (Sn p 51%, F p 18% and Zn s 11%) | 0.0482, 0.0416, 0.1012 | 0.0517 | 0.0447 | 0.1085 | allowed |
| 4.130 | V2 (O p 34%, Sn s 26%, F p 20% and Sn p 14%) | C1 (Sn p 41%, F p 17% and Zn s 16%) | 0.0154, 0.0277, 0.0765 | 0.0167 | 0.0300 | 0.0829 | allowed |
| 4.225 | V1 (O p 38%, Sn s 23%, Sn p 19% and F p 15%) | C6 (Sn p 49% and F p 18%) | 0.0215, 0.1257, 0.0185 | 0.0238 | 0.1394 | 0.0205 | allowed |
| 4.379 | V3 (O p 31%, Sn s 26%, F p 22% and Sn p 12%) | C1 (Sn p 41%, F p 17% and Zn s 16%) | 0.0009, 0.0032, 0.0880 | 0.0010 | 0.0037 | 0.1011 | allowed |
| 4.463 | V2 (O p 34%, Sn s 26%, F p 20% and Sn p 14%) | C2 (Sn p 34%, Zn s 23% and F p 22%) | 0.0026, 0.0177, 0.0666 | 0.0030 | 0.0208 | 0.0780 | allowed |
| 4.528 | V2 (O p 34%, Sn s 26%, F p 20% and Sn p 14%) | C3 (Zn s 30%, Sn p 25% and F p 17%) | 0.0018, 0.0010, 0.0432 | 0.0021 | 0.0012 | 0.0513 | allowed |
| 4.671 | V2 (O p 34%, Sn s 26%, F p 20% and Sn p 14%) | C4 (Sn p 47%, F p 15% and Zn s 14%) | 0.0232, 0.0109, 0.2382 | 0.0285 | 0.0133 | 0.2920 | allowed |
| 4.711 | V1 (O p 38%, Sn s 23%, Sn p 19% and F p 15%) | C7 (Sn p 55% and F p 14%) | 0.0050, 0.0034, 0.1804 | 0.0061 | 0.0042 | 0.2230 | allowed |

The lowest transition, at (0.5, 0.333, 0), goes from O p 38%, Sn s 23%, Sn p 18% and F p 15% to Sn p 31%, Zn s 22% and F p 17%. It is weak, with f = 0.042 along x. The lowest allowed one at the points listed lies 0.093 eV higher, at (0.5, 0, 0).

#### The spectrum

These are rows of VASP's imaginary part, every 0.1 eV and then every 0.5, on the 4×3×2 mesh, from just under the gap, before any shift.

```
  frequency dependent IMAGINARY DIELECTRIC FUNCTION (independent particle, no local field effects) density-density
     E(ev)      X         Y         Z        XY        YZ        ZX
    2.900000    0.000000    0.000000    0.000000    0.000000    0.000000    0.000000
    3.000000    0.000000    0.000000    0.000000    0.000000    0.000000    0.000000
    3.100000    0.000000    0.000000    0.000000    0.000000    0.000000    0.000000
    3.200000    0.162112    0.967692    1.331812   -0.140284    1.003162   -0.099569
    3.300000    0.080649    0.991775    1.621192    0.004649    1.056726    0.083046
    3.400000    0.082787    0.605418    1.069625    0.012754    0.580607    0.079748
    3.500000    0.146299    0.611051    0.795378   -0.060895    0.422685    0.021409
    3.600000    0.078356    0.354836    0.387532   -0.026289    0.185342   -0.004871
    3.700000    0.052184    0.208756    0.196647   -0.005480   -0.004263   -0.000833
    3.800000    0.103806    0.338675    0.307938    0.000052    0.000986   -0.010938
    3.900000    0.173380    0.203116    3.768305    0.056768    0.340869   -0.033222
    4.000000    0.442167    0.706276    1.877489   -0.008769    0.156187    0.026951
    4.100000    0.785213    0.623203    0.965755    0.149947    0.029448   -0.133085
    4.200000    1.323108    0.681469    0.852737   -0.071560    0.093976    0.191265
    4.300000    0.569216    0.342972    0.758674    0.011594    0.065318   -0.039003
    4.400000    1.106490    0.674215    1.739067    0.051912    0.248781    0.095795
    4.500000    1.826171    0.765469    2.447951    0.277137    0.283259   -0.128614
    4.600000    1.806994    1.054219    2.014333    0.427677    0.148947    0.103999
    4.700000    2.821753    1.531709    3.122927    0.468633   -0.077460    0.256673
    4.800000    2.140263    1.801507    1.846198    0.107508   -0.567709    0.396910
    4.900000    3.349341    2.303574    2.900700    0.504044   -0.762568   -0.151303
    5.000000    1.343274    1.608081    1.520062    0.096060   -0.348251    0.049880
    5.100000    1.755521    2.336590    2.081838    0.507018    0.014077   -0.081687
    5.200000    1.586784    1.702761    1.496448    0.161092    0.187414   -0.096412
    5.300000    2.270019    2.665652    1.627806    0.554269    0.035453   -0.233838
    5.400000    1.482369    2.278769    1.574657    0.356808    0.020045   -0.082405
    5.500000    1.878489    2.795977    1.559881    0.678815    0.221583    0.056644
    5.600000    2.427008    1.775343    1.532458    0.091082    0.137399    0.100967
    5.700000    1.757236    1.937835    1.549111   -0.007746   -0.104055   -0.276767
    5.800000    1.707021    1.784189    1.194169    0.086549   -0.178225    0.092056
    5.900000    2.057352    1.610458    1.081404    0.176991   -0.047924   -0.041884
    6.000000    1.812225    1.511624    1.179276    0.213631   -0.183730   -0.175624
    6.100000    1.455643    1.494419    1.073253   -0.080571    0.102079    0.024619
    6.200000    1.815328    1.645737    1.468924   -0.004557    0.156974   -0.098640
    6.300000    1.741940    2.085141    1.523248   -0.210127    0.152630   -0.023064
    6.400000    1.357460    1.588646    1.439901   -0.025137    0.106881   -0.084007
    6.500000    1.706807    1.892808    1.898350   -0.127399    0.250372   -0.139621
    6.600000    1.614072    1.655419    1.945803   -0.100867    0.075971   -0.232384
    6.700000    1.987029    1.988379    1.853932   -0.150763    0.238710    0.072167
    6.800000    1.487462    1.451905    1.612353   -0.139321   -0.073680   -0.060747
    6.900000    2.234653    2.385784    2.762853   -0.107793    0.031230    0.027047
    7.000000    1.748641    1.489732    1.662530   -0.094856   -0.104508    0.237947
    7.100000    1.750824    1.868128    1.904416   -0.235373   -0.062963    0.208512
    7.200000    2.042504    1.863339    1.911726   -0.477154    0.080066    0.104416
    7.300000    2.248938    2.152795    2.066818   -0.363728   -0.072740    0.197661
    7.400000    2.261977    1.840183    2.068218   -0.288295    0.036859    0.303243
    7.500000    2.182252    1.864962    1.607943   -0.464821   -0.054639    0.069079
    7.600000    2.447198    2.031034    1.933103   -0.262696   -0.171165   -0.172742
    7.700000    1.992490    1.758309    1.388267   -0.228841   -0.227496   -0.015095
    7.800000    2.375906    1.888008    1.591000   -0.240480   -0.099407   -0.000917
    7.900000    2.118580    1.667740    1.362552   -0.072352    0.068819   -0.032172
    8.000000    2.275686    1.946301    1.761612   -0.082952    0.004195   -0.232363
    8.100000    2.256533    1.784397    1.959982   -0.131715    0.085684   -0.130079
    8.200000    2.195021    2.370121    1.872213   -0.253811    0.216567   -0.183309
    8.300000    1.951179    1.841168    1.578799   -0.111694    0.073631   -0.170611
    8.400000    1.833049    1.871380    1.608922   -0.079389    0.239741    0.033988
    8.500000    1.695736    1.710667    1.592050   -0.025950    0.135168   -0.153748
    8.600000    1.673656    1.894144    1.629645   -0.067054    0.182279   -0.149622
    8.700000    1.503791    1.574009    1.494958    0.031683    0.122176   -0.039598
    8.800000    1.591671    1.477982    1.509362    0.025295    0.109637   -0.036850
    8.900000    1.836086    1.571562    1.628793    0.027462    0.063676    0.006931
    9.000000    1.691709    1.367261    1.618466   -0.006442    0.093359   -0.008887
    9.100000    1.724628    1.582050    1.613817    0.156958    0.079460   -0.041438
    9.200000    1.621134    1.525011    1.434172    0.084710   -0.004365   -0.017452
    9.300000    1.617396    1.500919    1.510107    0.107146    0.040208    0.094577
    9.400000    1.558774    1.544025    1.709793   -0.010591    0.146997   -0.010200
    9.500000    1.526193    1.386928    1.514483    0.110297   -0.050284    0.020125
    9.600000    1.639427    1.595793    1.578678    0.012421    0.112089    0.075163
    9.700000    1.606518    1.450485    1.539946    0.064443    0.080496    0.062943
    9.800000    1.506000    1.396999    1.581029    0.019904    0.015756    0.149834
    9.900000    1.455717    1.358383    1.474096    0.098152   -0.028323    0.023524
   10.000000    1.459108    1.565202    1.708909    0.008702   -0.075733    0.002993
   10.100000    1.466225    1.453628    1.428988   -0.051395   -0.024114    0.016870
   10.200000    1.497744    1.549903    1.551959   -0.014254    0.020708    0.019393
   10.300000    1.480181    1.476576    1.575215   -0.068001   -0.035554    0.066201
   10.400000    1.431423    1.433074    1.540391   -0.025930   -0.058395    0.078573
   10.500000    1.389151    1.540896    1.679793   -0.016439   -0.084070    0.030503
   10.600000    1.387057    1.561868    1.596027   -0.022505   -0.038520    0.080227
   10.700000    1.398271    1.498755    1.479444    0.037985    0.011693    0.037599
   10.800000    1.503950    1.456663    1.611541   -0.062253   -0.017663    0.035162
   10.900000    1.503357    1.533733    1.666410   -0.037005   -0.022464    0.123262
   11.000000    1.503840    1.510865    1.567025   -0.085139   -0.052615    0.071689
   11.100000    1.648183    1.511587    1.699754   -0.114636    0.013290    0.116356
   11.200000    1.386606    1.277436    1.530607   -0.066047   -0.007297    0.083530
   11.300000    1.429212    1.589010    1.698127   -0.068946    0.044802    0.068968
   11.400000    1.481200    1.472278    1.629765   -0.105992    0.001737   -0.055840
   11.500000    1.495469    1.495447    1.573368   -0.100890   -0.018065   -0.061557
   11.600000    1.442276    1.580889    1.645468   -0.026092   -0.016333   -0.028346
   11.700000    1.495531    1.415575    1.615606   -0.058269    0.032412   -0.057532
   11.800000    1.587625    1.325271    1.702406   -0.057814   -0.008396   -0.074100
   11.900000    1.427427    1.436801    1.415021   -0.018495    0.034176   -0.006536
   12.000000    1.342805    1.360816    1.482770   -0.059832    0.003138   -0.008383
   12.100000    1.377446    1.459156    1.514992   -0.160639    0.000340    0.046210
   12.200000    1.447130    1.560328    1.523827   -0.033973    0.023924    0.059600
   12.300000    1.521268    1.484098    1.517704   -0.032023    0.006451    0.032594
   12.400000    1.465792    1.487251    1.451409   -0.035129    0.008181   -0.047301
   12.500000    1.503984    1.574210    1.662938   -0.018568    0.110476   -0.088846
   12.600000    1.499498    1.458926    1.588090    0.043601    0.072905   -0.050836
   12.700000    1.432968    1.396124    1.401589   -0.018408   -0.047026   -0.031404
   12.800000    1.567254    1.517452    1.506932   -0.007172    0.014942   -0.102085
   12.900000    1.563475    1.461308    1.492724   -0.037068    0.098199   -0.060750
   13.000000    1.579554    1.442210    1.602509   -0.021109    0.075128   -0.122877
   13.100000    1.512668    1.526041    1.406580    0.012685    0.064278   -0.021989
   13.500000    1.444139    1.498479    1.512847   -0.001740    0.090587   -0.008111
   14.000000    1.427155    1.409588    1.516795    0.034064    0.042174    0.030388
   14.500000    1.302098    1.428516    1.439212    0.006440   -0.006428    0.013508
   15.000000    1.103373    1.317167    1.276837    0.059196    0.008664    0.048129
   15.500000    1.155546    1.467955    1.354279    0.001932    0.014173    0.045951
   16.000000    1.279928    1.361981    1.382296    0.059187    0.030471   -0.005993
   16.500000    1.265963    1.270527    1.264721    0.072343   -0.054826   -0.015248
   17.000000    1.368624    1.318448    1.270915    0.016047   -0.006186   -0.001953
   17.500000    1.354938    1.333188    1.255153    0.024111   -0.064591    0.002748
   18.000000    1.257851    1.296097    1.199642    0.042200   -0.024002   -0.053043
   18.500000    1.298727    1.254399    1.176404    0.007009   -0.056466    0.000456
   19.000000    1.253306    1.174095    1.240810   -0.002268   -0.054153    0.007853
   19.500000    1.168874    1.102376    1.167714   -0.008687   -0.043867    0.011719
   20.000000    1.078687    1.041931    1.181308    0.003548    0.028967   -0.006423
   20.500000    1.028343    1.024125    1.095853    0.002010   -0.004375    0.026352
   21.000000    0.957194    1.027357    0.987125   -0.014124    0.033774    0.019756
   21.500000    0.902011    0.971190    0.911288    0.018497    0.034031    0.000303
   22.000000    0.855310    0.865159    0.876202   -0.003722    0.004564   -0.011563
   22.500000    0.790462    0.769247    0.739259   -0.031624   -0.000862   -0.019696
   23.000000    0.716960    0.733148    0.704940   -0.035279   -0.001405   -0.013714
   23.500000    0.672469    0.655316    0.640441   -0.015255    0.009781   -0.005924
   24.000000    0.646136    0.652805    0.615046    0.000949   -0.004451    0.018715
```

Every transition under 30 eV was moved up by the 0.707 eV that brings the gap to HSE06's, with its dipole kept, and ε₁ was found again. That takes the mean static permittivity from 2.91 to 2.76, with principal values from 2.67 to 2.89.

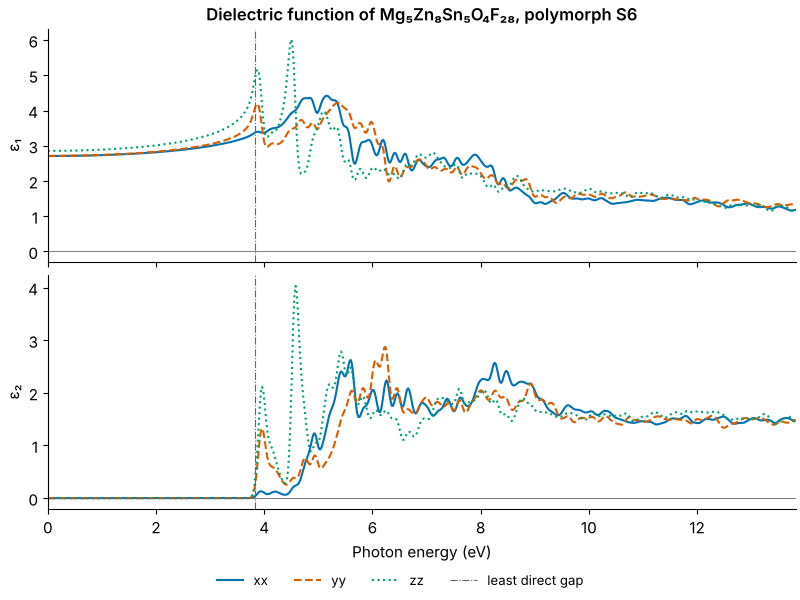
The real (top) and imaginary (bottom) diagonal parts of the dielectric tensor from independent transitions in r²SCAN+rVV10, moved up by 0.71 eV to HSE06's gap, smoothed by 0.05 eV.

The table gives the tensor that results, in the axes above, each value as a mean over 0.02 eV. The complex index is n + ik = √ε, the absorption coefficient is α = 4πk/λ, and the reflectance face on is |(√ε − 1)/(√ε + 1)|². In the table n, k and α are those of the mean of the tensor's diagonal, and R is the mean over its three principal polarisations.

| Energy (eV) | ε₁ xx | ε₁ yy | ε₁ zz | ε₁ xy | ε₁ xz | ε₁ yz | ε₂ xx | ε₂ yy | ε₂ zz | ε₂ xy | ε₂ xz | ε₂ yz | n | k | α (1/µm) | R (%) |
| --- | --- | --- | --- | --- | --- | --- | --- | --- | --- | --- | --- | --- | --- | --- | --- | --- |
| 0.0 | 2.71 | 2.71 | 2.85 | 0.02 | 0.00 | 0.08 | 0.00 | 0.00 | 0.00 | 0.00 | 0.00 | 0.00 | 1.661 | 0.000 | 0.00 | 6.2 |
| 0.5 | 2.71 | 2.72 | 2.86 | 0.02 | 0.00 | 0.08 | 0.00 | 0.00 | 0.00 | 0.00 | 0.00 | 0.00 | 1.663 | 0.000 | 0.00 | 6.2 |
| 1.0 | 2.73 | 2.74 | 2.89 | 0.02 | 0.00 | 0.08 | 0.00 | 0.00 | 0.00 | 0.00 | 0.00 | 0.00 | 1.670 | 0.000 | 0.00 | 6.3 |
| 1.5 | 2.77 | 2.78 | 2.94 | 0.02 | 0.00 | 0.09 | 0.00 | 0.00 | 0.00 | 0.00 | 0.00 | 0.00 | 1.681 | 0.000 | 0.00 | 6.5 |
| 2.0 | 2.82 | 2.83 | 3.01 | 0.02 | 0.00 | 0.10 | 0.00 | 0.00 | 0.00 | 0.00 | 0.00 | 0.00 | 1.699 | 0.000 | 0.00 | 6.7 |
| 2.5 | 2.89 | 2.91 | 3.13 | 0.02 | 0.00 | 0.12 | 0.00 | 0.00 | 0.00 | 0.00 | 0.00 | 0.00 | 1.725 | 0.000 | 0.00 | 7.1 |
| 2.9 | 2.97 | 3.01 | 3.27 | 0.03 | 0.00 | 0.15 | 0.00 | 0.00 | 0.00 | 0.00 | 0.00 | 0.00 | 1.755 | 0.000 | 0.00 | 7.5 |
| 3.0 | 2.99 | 3.04 | 3.31 | 0.03 | 0.00 | 0.16 | 0.00 | 0.00 | 0.00 | 0.00 | 0.00 | 0.00 | 1.765 | 0.000 | 0.00 | 7.6 |
| 3.1 | 3.02 | 3.08 | 3.37 | 0.03 | 0.00 | 0.17 | 0.00 | 0.00 | 0.00 | 0.00 | 0.00 | 0.00 | 1.776 | 0.000 | 0.00 | 7.8 |
| 3.2 | 3.05 | 3.12 | 3.43 | 0.03 | 0.00 | 0.19 | 0.00 | 0.00 | 0.00 | 0.00 | 0.00 | 0.00 | 1.788 | 0.000 | 0.00 | 8.0 |
| 3.3 | 3.08 | 3.17 | 3.50 | 0.03 | 0.01 | 0.21 | 0.00 | 0.00 | 0.00 | 0.00 | 0.00 | 0.00 | 1.803 | 0.000 | 0.00 | 8.2 |
| 3.4 | 3.11 | 3.22 | 3.59 | 0.03 | 0.01 | 0.24 | 0.00 | 0.00 | 0.00 | 0.00 | 0.00 | 0.00 | 1.819 | 0.000 | 0.00 | 8.4 |
| 3.5 | 3.15 | 3.29 | 3.70 | 0.03 | 0.01 | 0.28 | 0.00 | 0.00 | 0.00 | 0.00 | 0.00 | 0.00 | 1.839 | 0.000 | 0.00 | 8.7 |
| 3.6 | 3.20 | 3.39 | 3.85 | 0.03 | 0.01 | 0.34 | 0.00 | 0.00 | 0.00 | 0.00 | 0.00 | 0.00 | 1.866 | 0.000 | 0.00 | 9.1 |
| 3.7 | 3.25 | 3.53 | 4.08 | 0.03 | 0.01 | 0.45 | 0.00 | 0.00 | 0.00 | 0.00 | 0.00 | 0.00 | 1.904 | 0.000 | 0.00 | 9.6 |
| 3.8 | 3.34 | 3.84 | 4.56 | 0.01 | 0.00 | 0.73 | 0.00 | 0.00 | 0.00 | 0.00 | 0.00 | 0.00 | 1.978 | 0.000 | 0.00 | 10.6 |
| 3.9 | 3.43 | 4.60 | 5.80 | 0.00 | 0.02 | 1.51 | 0.14 | 0.91 | 1.25 | -0.13 | -0.10 | 0.94 | 2.155 | 0.178 | 7.03 | 13.2 |
| 4.0 | 3.33 | 2.72 | 2.80 | 0.11 | 0.05 | -0.67 | 0.09 | 1.12 | 1.84 | 0.00 | 0.08 | 1.20 | 1.742 | 0.291 | 11.81 | 10.5 |
| 4.1 | 3.48 | 3.08 | 3.46 | 0.04 | 0.00 | -0.36 | 0.08 | 0.60 | 1.05 | 0.02 | 0.08 | 0.58 | 1.834 | 0.156 | 6.50 | 9.4 |
| 4.2 | 3.50 | 3.07 | 3.35 | 0.05 | -0.05 | -0.39 | 0.14 | 0.60 | 0.81 | -0.06 | 0.03 | 0.42 | 1.824 | 0.142 | 6.06 | 9.0 |
| 4.3 | 3.55 | 3.06 | 3.72 | 0.12 | -0.01 | -0.40 | 0.08 | 0.37 | 0.40 | -0.03 | -0.01 | 0.20 | 1.858 | 0.076 | 3.33 | 9.1 |
| 4.4 | 3.71 | 3.28 | 4.45 | 0.11 | 0.00 | -0.22 | 0.05 | 0.21 | 0.20 | -0.01 | 0.00 | 0.00 | 1.953 | 0.039 | 1.75 | 10.4 |
| 4.5 | 3.98 | 3.54 | 7.12 | 0.14 | 0.04 | 0.17 | 0.11 | 0.33 | 0.44 | 0.00 | 0.00 | 0.01 | 2.210 | 0.066 | 3.03 | 13.7 |
| 4.6 | 3.98 | 3.50 | 2.16 | 0.09 | -0.03 | -0.33 | 0.19 | 0.22 | 4.14 | 0.06 | -0.02 | 0.38 | 1.840 | 0.412 | 19.21 | 13.9 |
| 4.7 | 4.37 | 3.84 | 2.25 | 0.12 | 0.02 | -0.23 | 0.41 | 0.67 | 1.94 | -0.01 | 0.02 | 0.16 | 1.886 | 0.266 | 12.69 | 11.3 |
| 4.8 | 4.28 | 3.32 | 2.16 | 0.17 | 0.01 | -0.33 | 0.78 | 0.68 | 1.09 | 0.13 | -0.12 | 0.07 | 1.819 | 0.234 | 11.38 | 9.3 |
| 4.9 | 4.57 | 3.88 | 3.48 | -0.17 | 0.18 | 0.01 | 1.20 | 0.64 | 0.81 | -0.01 | 0.14 | 0.08 | 2.006 | 0.220 | 10.91 | 11.6 |
| 5.0 | 3.84 | 3.34 | 3.50 | 0.34 | -0.05 | -0.23 | 0.56 | 0.33 | 0.72 | 0.02 | -0.03 | 0.06 | 1.892 | 0.142 | 7.17 | 9.7 |
| 5.1 | 4.30 | 3.80 | 4.05 | 0.36 | 0.00 | -0.14 | 1.10 | 0.65 | 1.67 | 0.04 | 0.07 | 0.23 | 2.033 | 0.281 | 14.51 | 12.4 |
| 5.2 | 4.41 | 4.00 | 3.58 | 0.42 | 0.06 | -0.26 | 1.75 | 0.76 | 2.41 | 0.26 | -0.12 | 0.28 | 2.039 | 0.402 | 21.17 | 13.6 |
| 5.3 | 4.34 | 4.21 | 3.64 | 0.26 | 0.16 | -0.47 | 1.77 | 1.02 | 1.93 | 0.42 | 0.09 | 0.15 | 2.052 | 0.383 | 20.58 | 13.4 |
| 5.4 | 4.13 | 4.30 | 3.50 | 0.04 | 0.17 | -0.58 | 2.68 | 1.46 | 3.00 | 0.47 | 0.24 | -0.05 | 2.074 | 0.573 | 31.38 | 15.4 |
| 5.5 | 3.62 | 4.07 | 2.35 | -0.06 | -0.10 | -0.60 | 2.05 | 1.69 | 1.86 | 0.13 | 0.36 | -0.52 | 1.895 | 0.493 | 27.46 | 12.1 |
| 5.6 | 3.26 | 3.98 | 2.48 | 0.03 | -0.40 | 0.10 | 3.22 | 2.24 | 2.95 | 0.49 | -0.06 | -0.80 | 1.940 | 0.724 | 41.07 | 15.9 |
| 5.7 | 2.39 | 3.34 | 2.04 | 0.10 | -0.27 | 0.15 | 1.43 | 1.67 | 1.57 | 0.09 | 0.08 | -0.35 | 1.676 | 0.464 | 26.81 | 9.3 |
| 5.8 | 3.24 | 3.77 | 2.50 | 0.07 | -0.32 | 0.57 | 1.72 | 2.27 | 2.04 | 0.49 | -0.05 | -0.09 | 1.861 | 0.541 | 31.81 | 12.4 |
| 5.9 | 3.09 | 3.20 | 1.91 | -0.06 | -0.13 | 0.20 | 1.62 | 1.77 | 1.58 | 0.18 | -0.10 | 0.18 | 1.721 | 0.481 | 28.78 | 10.0 |
| 6.0 | 3.06 | 4.05 | 2.54 | 0.19 | -0.06 | -0.02 | 2.23 | 2.49 | 1.57 | 0.50 | -0.22 | 0.06 | 1.879 | 0.558 | 33.91 | 12.4 |
| 6.1 | 2.46 | 2.72 | 2.15 | -0.21 | 0.07 | 0.05 | 1.62 | 2.45 | 1.64 | 0.37 | -0.10 | 0.03 | 1.664 | 0.572 | 35.37 | 10.4 |
| 6.2 | 3.47 | 3.19 | 2.45 | -0.13 | 0.02 | -0.01 | 1.88 | 2.86 | 1.55 | 0.72 | 0.07 | 0.22 | 1.834 | 0.572 | 35.92 | 12.4 |
| 6.3 | 2.01 | 1.22 | 2.02 | -0.73 | -0.18 | -0.20 | 2.42 | 2.28 | 1.57 | 0.34 | 0.10 | 0.16 | 1.497 | 0.700 | 44.67 | 12.2 |
| 6.4 | 3.06 | 2.77 | 2.24 | -0.29 | 0.02 | -0.28 | 1.71 | 1.87 | 1.54 | 0.00 | -0.26 | -0.08 | 1.714 | 0.498 | 32.32 | 10.0 |
| 6.5 | 2.13 | 1.80 | 1.82 | -0.33 | -0.12 | -0.09 | 2.17 | 2.03 | 1.49 | 0.11 | 0.27 | -0.10 | 1.518 | 0.624 | 41.11 | 9.9 |
| 6.6 | 3.22 | 2.63 | 2.64 | -0.25 | -0.11 | 0.04 | 1.82 | 1.55 | 1.03 | 0.18 | -0.04 | -0.08 | 1.734 | 0.423 | 28.31 | 9.4 |
| 6.7 | 2.08 | 2.39 | 2.40 | -0.38 | -0.10 | -0.06 | 1.95 | 1.52 | 1.19 | 0.22 | -0.16 | -0.13 | 1.591 | 0.489 | 33.22 | 8.8 |
| 6.8 | 2.48 | 2.50 | 2.66 | -0.52 | 0.04 | 0.22 | 1.46 | 1.50 | 1.07 | -0.05 | 0.01 | 0.07 | 1.647 | 0.409 | 28.18 | 8.3 |
| 6.9 | 2.48 | 2.44 | 2.68 | -0.38 | -0.26 | 0.06 | 1.88 | 1.76 | 1.52 | -0.01 | -0.04 | 0.12 | 1.673 | 0.514 | 35.95 | 9.8 |
| 7.0 | 2.43 | 2.44 | 2.61 | -0.32 | 0.10 | 0.24 | 1.75 | 2.05 | 1.52 | -0.19 | -0.07 | 0.12 | 1.667 | 0.532 | 37.71 | 9.9 |
| 7.1 | 2.37 | 2.36 | 2.84 | -0.30 | -0.08 | -0.02 | 1.41 | 1.59 | 1.46 | -0.01 | -0.07 | 0.12 | 1.652 | 0.451 | 32.42 | 8.8 |
| 7.2 | 2.65 | 2.36 | 2.63 | -0.29 | 0.03 | 0.06 | 1.69 | 1.89 | 1.90 | -0.12 | -0.13 | 0.23 | 1.686 | 0.543 | 39.62 | 10.2 |
| 7.3 | 2.69 | 2.29 | 2.48 | -0.24 | 0.06 | -0.14 | 1.60 | 1.67 | 1.94 | -0.10 | -0.22 | 0.10 | 1.661 | 0.523 | 38.67 | 9.7 |
| 7.4 | 2.39 | 2.35 | 2.40 | -0.29 | 0.14 | -0.21 | 1.99 | 1.95 | 1.81 | -0.14 | 0.04 | 0.25 | 1.648 | 0.582 | 43.62 | 10.4 |
| 7.5 | 2.43 | 2.14 | 2.29 | -0.19 | 0.28 | -0.18 | 1.52 | 1.52 | 1.66 | -0.16 | -0.10 | -0.07 | 1.590 | 0.492 | 37.37 | 8.6 |
| 7.6 | 2.77 | 2.46 | 2.37 | -0.25 | 0.26 | -0.05 | 2.12 | 2.24 | 2.62 | -0.12 | -0.01 | -0.02 | 1.728 | 0.673 | 51.87 | 12.5 |
| 7.7 | 2.46 | 2.22 | 2.19 | -0.25 | 0.23 | 0.01 | 1.75 | 1.51 | 1.66 | -0.10 | 0.22 | -0.10 | 1.598 | 0.513 | 40.05 | 8.8 |
| 7.8 | 2.62 | 2.49 | 2.20 | -0.34 | -0.03 | -0.03 | 1.74 | 1.83 | 1.90 | -0.22 | 0.23 | -0.05 | 1.655 | 0.551 | 43.53 | 10.0 |
| 7.9 | 2.84 | 2.44 | 2.21 | -0.35 | -0.05 | 0.00 | 2.01 | 1.86 | 1.93 | -0.45 | 0.12 | 0.07 | 1.682 | 0.574 | 45.99 | 10.5 |
| 8.0 | 2.54 | 2.21 | 2.16 | 0.01 | 0.02 | -0.09 | 2.28 | 2.16 | 2.07 | -0.39 | 0.19 | -0.05 | 1.654 | 0.657 | 53.26 | 11.5 |
| 8.1 | 2.37 | 1.97 | 1.84 | -0.16 | -0.12 | -0.04 | 2.28 | 1.90 | 2.10 | -0.26 | 0.28 | 0.03 | 1.581 | 0.662 | 54.36 | 10.9 |
| 8.2 | 2.66 | 2.32 | 1.91 | -0.19 | -0.26 | -0.09 | 2.15 | 1.83 | 1.61 | -0.45 | 0.06 | -0.05 | 1.621 | 0.575 | 47.80 | 9.9 |
| 8.3 | 1.63 | 1.83 | 1.56 | 0.28 | -0.15 | -0.01 | 2.59 | 2.08 | 2.07 | -0.29 | -0.22 | -0.23 | 1.496 | 0.751 | 63.18 | 12.0 |
| 8.4 | 2.29 | 1.96 | 1.84 | 0.12 | -0.17 | 0.07 | 2.00 | 1.85 | 1.45 | -0.24 | -0.01 | -0.27 | 1.536 | 0.575 | 48.92 | 9.2 |
| 8.5 | 1.61 | 1.66 | 1.72 | 0.19 | 0.01 | 0.27 | 2.46 | 1.90 | 1.63 | -0.22 | -0.06 | -0.13 | 1.460 | 0.684 | 58.94 | 10.6 |
| 8.6 | 1.81 | 1.98 | 2.13 | 0.18 | -0.23 | 0.16 | 2.11 | 1.64 | 1.37 | -0.08 | -0.03 | 0.07 | 1.513 | 0.564 | 49.20 | 8.9 |
| 8.7 | 1.79 | 2.04 | 2.15 | 0.00 | -0.12 | 0.17 | 2.25 | 1.92 | 1.76 | -0.06 | -0.24 | -0.01 | 1.550 | 0.638 | 56.28 | 10.3 |
| 8.8 | 1.63 | 2.02 | 1.78 | 0.06 | 0.04 | 0.20 | 2.26 | 1.79 | 1.97 | -0.13 | -0.16 | 0.08 | 1.503 | 0.668 | 59.57 | 10.5 |
| 8.9 | 1.64 | 2.03 | 1.81 | 0.09 | -0.08 | 0.13 | 2.16 | 2.30 | 1.83 | -0.25 | -0.17 | 0.20 | 1.518 | 0.690 | 62.26 | 10.9 |
| 9.0 | 1.30 | 1.41 | 1.64 | 0.25 | 0.17 | 0.02 | 1.99 | 1.89 | 1.61 | -0.13 | -0.20 | 0.08 | 1.376 | 0.665 | 60.64 | 9.8 |
| 9.1 | 1.45 | 1.67 | 1.75 | 0.18 | 0.04 | 0.05 | 1.82 | 1.85 | 1.61 | -0.09 | 0.01 | 0.23 | 1.417 | 0.621 | 57.28 | 9.1 |
| 9.2 | 1.24 | 1.47 | 1.69 | 0.14 | 0.05 | 0.03 | 1.73 | 1.74 | 1.61 | 0.00 | -0.15 | 0.14 | 1.361 | 0.622 | 57.98 | 8.8 |
| 9.3 | 1.44 | 1.57 | 1.68 | 0.10 | 0.13 | -0.04 | 1.66 | 1.86 | 1.62 | -0.05 | -0.14 | 0.19 | 1.394 | 0.615 | 57.99 | 8.8 |
| 9.4 | 1.48 | 1.28 | 1.71 | 0.24 | 0.10 | -0.11 | 1.53 | 1.61 | 1.50 | -0.01 | -0.04 | 0.13 | 1.349 | 0.574 | 54.68 | 8.0 |
| 9.5 | 1.68 | 1.52 | 1.79 | 0.12 | 0.06 | -0.08 | 1.58 | 1.47 | 1.50 | 0.02 | -0.03 | 0.11 | 1.399 | 0.542 | 52.15 | 7.5 |
| 9.6 | 1.59 | 1.58 | 1.78 | 0.09 | 0.14 | -0.08 | 1.83 | 1.57 | 1.62 | 0.04 | -0.02 | 0.07 | 1.415 | 0.591 | 57.52 | 8.5 |
| 9.7 | 1.48 | 1.51 | 1.72 | 0.12 | 0.06 | -0.06 | 1.70 | 1.37 | 1.59 | 0.00 | -0.01 | 0.10 | 1.374 | 0.564 | 55.50 | 7.7 |
| 9.8 | 1.53 | 1.73 | 1.69 | 0.15 | 0.08 | -0.11 | 1.70 | 1.52 | 1.58 | 0.13 | -0.03 | 0.08 | 1.405 | 0.570 | 56.57 | 8.1 |
| 9.9 | 1.45 | 1.61 | 1.69 | 0.05 | 0.13 | -0.08 | 1.63 | 1.52 | 1.45 | 0.08 | -0.02 | -0.01 | 1.377 | 0.557 | 55.90 | 7.7 |
| 10.0 | 1.53 | 1.63 | 1.81 | 0.04 | 0.12 | -0.02 | 1.62 | 1.50 | 1.51 | 0.11 | 0.09 | 0.03 | 1.400 | 0.551 | 55.83 | 7.7 |
| 10.1 | 1.39 | 1.48 | 1.63 | 0.01 | 0.09 | -0.15 | 1.59 | 1.58 | 1.70 | 0.00 | -0.01 | 0.17 | 1.363 | 0.596 | 61.01 | 8.3 |
| 10.2 | 1.50 | 1.61 | 1.70 | 0.04 | 0.07 | -0.05 | 1.56 | 1.42 | 1.54 | 0.11 | 0.03 | -0.06 | 1.379 | 0.546 | 56.44 | 7.4 |
| 10.3 | 1.39 | 1.57 | 1.63 | -0.04 | 0.07 | -0.05 | 1.68 | 1.61 | 1.61 | 0.02 | 0.07 | 0.12 | 1.373 | 0.596 | 62.21 | 8.3 |
| 10.4 | 1.32 | 1.48 | 1.63 | 0.01 | 0.10 | -0.10 | 1.68 | 1.50 | 1.57 | 0.06 | 0.05 | 0.07 | 1.349 | 0.586 | 61.76 | 8.0 |
| 10.5 | 1.39 | 1.57 | 1.71 | -0.01 | 0.01 | -0.09 | 1.51 | 1.41 | 1.58 | 0.02 | 0.14 | 0.01 | 1.364 | 0.549 | 58.47 | 7.4 |
| 10.6 | 1.39 | 1.57 | 1.59 | -0.02 | -0.01 | -0.12 | 1.47 | 1.38 | 1.51 | 0.09 | 0.03 | -0.02 | 1.344 | 0.540 | 58.05 | 7.1 |
| 10.7 | 1.41 | 1.75 | 1.56 | -0.10 | 0.04 | -0.12 | 1.44 | 1.52 | 1.71 | 0.02 | 0.00 | -0.06 | 1.375 | 0.566 | 61.41 | 7.8 |
| 10.8 | 1.43 | 1.49 | 1.54 | -0.05 | 0.01 | -0.01 | 1.46 | 1.48 | 1.44 | -0.04 | 0.02 | -0.03 | 1.336 | 0.546 | 59.79 | 7.2 |
| 10.9 | 1.49 | 1.58 | 1.73 | -0.05 | 0.03 | -0.05 | 1.48 | 1.54 | 1.53 | -0.01 | 0.01 | 0.02 | 1.379 | 0.549 | 60.67 | 7.5 |
| 11.0 | 1.46 | 1.60 | 1.66 | -0.06 | 0.06 | -0.08 | 1.49 | 1.47 | 1.57 | -0.06 | 0.05 | -0.03 | 1.370 | 0.550 | 61.33 | 7.4 |
| 11.1 | 1.47 | 1.61 | 1.68 | -0.01 | 0.03 | -0.08 | 1.43 | 1.44 | 1.53 | -0.03 | 0.08 | -0.06 | 1.368 | 0.535 | 60.19 | 7.2 |
| 11.2 | 1.39 | 1.59 | 1.60 | -0.04 | 0.01 | 0.01 | 1.41 | 1.55 | 1.68 | -0.02 | 0.03 | -0.09 | 1.361 | 0.569 | 64.54 | 7.7 |
| 11.3 | 1.50 | 1.51 | 1.54 | 0.01 | 0.02 | 0.03 | 1.41 | 1.58 | 1.62 | -0.03 | 0.08 | -0.05 | 1.356 | 0.566 | 64.88 | 7.6 |
| 11.4 | 1.52 | 1.50 | 1.56 | -0.03 | 0.00 | 0.00 | 1.40 | 1.49 | 1.47 | 0.03 | 0.04 | 0.01 | 1.347 | 0.539 | 62.29 | 7.1 |
| 11.5 | 1.52 | 1.51 | 1.60 | -0.08 | 0.02 | -0.01 | 1.51 | 1.45 | 1.60 | -0.06 | 0.04 | -0.02 | 1.362 | 0.558 | 65.06 | 7.5 |
| 11.6 | 1.47 | 1.48 | 1.60 | -0.02 | 0.01 | 0.00 | 1.51 | 1.53 | 1.65 | -0.04 | 0.11 | -0.02 | 1.358 | 0.575 | 67.57 | 7.8 |
| 11.7 | 1.47 | 1.45 | 1.48 | -0.05 | -0.01 | 0.02 | 1.50 | 1.52 | 1.58 | -0.08 | 0.05 | -0.05 | 1.339 | 0.572 | 67.87 | 7.6 |
| 11.8 | 1.40 | 1.47 | 1.54 | -0.03 | -0.04 | 0.01 | 1.63 | 1.50 | 1.69 | -0.10 | 0.11 | 0.01 | 1.350 | 0.595 | 71.18 | 8.1 |
| 11.9 | 1.32 | 1.45 | 1.43 | -0.01 | -0.07 | -0.02 | 1.41 | 1.31 | 1.57 | -0.06 | 0.08 | 0.00 | 1.305 | 0.548 | 66.11 | 7.0 |
| 12.0 | 1.37 | 1.46 | 1.44 | 0.01 | -0.11 | 0.01 | 1.43 | 1.59 | 1.69 | -0.07 | 0.07 | 0.04 | 1.330 | 0.591 | 71.83 | 7.9 |
| 12.1 | 1.48 | 1.49 | 1.44 | -0.02 | -0.14 | -0.05 | 1.47 | 1.48 | 1.64 | -0.10 | -0.04 | 0.01 | 1.341 | 0.571 | 70.02 | 7.6 |
| 12.2 | 1.40 | 1.47 | 1.39 | 0.04 | -0.03 | -0.01 | 1.50 | 1.50 | 1.59 | -0.10 | -0.06 | -0.02 | 1.325 | 0.578 | 71.48 | 7.7 |
| 12.3 | 1.36 | 1.31 | 1.35 | 0.05 | -0.08 | 0.03 | 1.46 | 1.61 | 1.66 | -0.04 | -0.02 | -0.02 | 1.305 | 0.604 | 75.32 | 8.1 |
| 12.4 | 1.34 | 1.18 | 1.24 | 0.02 | -0.03 | 0.01 | 1.52 | 1.46 | 1.65 | -0.06 | -0.06 | 0.03 | 1.274 | 0.606 | 76.18 | 8.0 |
| 12.5 | 1.29 | 1.38 | 1.27 | 0.09 | 0.00 | 0.02 | 1.60 | 1.33 | 1.68 | -0.08 | -0.07 | -0.01 | 1.291 | 0.594 | 75.32 | 7.9 |
| 12.6 | 1.22 | 1.47 | 1.35 | 0.09 | 0.02 | -0.01 | 1.46 | 1.44 | 1.41 | -0.04 | -0.01 | 0.03 | 1.288 | 0.558 | 71.22 | 7.2 |
| 12.7 | 1.29 | 1.45 | 1.30 | -0.01 | 0.03 | 0.00 | 1.36 | 1.37 | 1.50 | -0.06 | -0.01 | 0.00 | 1.284 | 0.550 | 70.78 | 7.0 |
| 12.8 | 1.27 | 1.42 | 1.32 | 0.07 | -0.01 | 0.04 | 1.43 | 1.50 | 1.52 | -0.17 | 0.05 | -0.01 | 1.292 | 0.575 | 74.64 | 7.5 |
| 12.9 | 1.37 | 1.42 | 1.32 | 0.14 | -0.03 | 0.00 | 1.45 | 1.55 | 1.51 | -0.04 | 0.06 | 0.02 | 1.305 | 0.576 | 75.25 | 7.6 |
| 13.0 | 1.36 | 1.39 | 1.34 | 0.12 | -0.08 | 0.01 | 1.53 | 1.47 | 1.51 | -0.05 | 0.03 | 0.01 | 1.301 | 0.578 | 76.09 | 7.6 |
| 13.1 | 1.24 | 1.35 | 1.31 | 0.13 | -0.11 | 0.03 | 1.50 | 1.51 | 1.48 | -0.04 | -0.05 | 0.01 | 1.281 | 0.585 | 77.64 | 7.7 |
| 13.2 | 1.27 | 1.30 | 1.34 | 0.11 | -0.05 | 0.07 | 1.47 | 1.54 | 1.60 | -0.01 | -0.08 | 0.09 | 1.289 | 0.596 | 79.80 | 7.9 |
| 13.3 | 1.24 | 1.24 | 1.16 | 0.07 | 0.00 | -0.04 | 1.51 | 1.47 | 1.61 | 0.04 | -0.05 | 0.08 | 1.258 | 0.608 | 81.90 | 8.0 |
| 13.4 | 1.15 | 1.28 | 1.12 | 0.06 | -0.05 | -0.02 | 1.46 | 1.40 | 1.43 | -0.02 | -0.03 | -0.04 | 1.234 | 0.580 | 78.77 | 7.4 |
| 13.5 | 1.32 | 1.40 | 1.33 | 0.02 | -0.01 | 0.07 | 1.53 | 1.49 | 1.49 | 0.00 | -0.10 | 0.01 | 1.298 | 0.579 | 79.17 | 7.6 |
| 13.6 | 1.25 | 1.30 | 1.30 | 0.06 | 0.00 | 0.03 | 1.56 | 1.47 | 1.51 | -0.04 | -0.06 | 0.10 | 1.278 | 0.591 | 81.50 | 7.7 |
| 13.7 | 1.16 | 1.34 | 1.21 | 0.12 | 0.04 | 0.00 | 1.58 | 1.44 | 1.61 | -0.04 | -0.12 | 0.08 | 1.268 | 0.609 | 84.53 | 8.1 |
| 13.8 | 1.19 | 1.33 | 1.16 | 0.12 | 0.07 | -0.02 | 1.47 | 1.50 | 1.40 | 0.01 | -0.02 | 0.06 | 1.252 | 0.581 | 81.30 | 7.5 |
| 14.0 | 1.16 | 1.23 | 1.24 | 0.09 | 0.04 | -0.05 | 1.53 | 1.67 | 1.59 | 0.06 | -0.06 | 0.05 | 1.267 | 0.629 | 89.21 | 8.4 |
| 14.5 | 1.05 | 1.19 | 1.12 | 0.09 | 0.05 | -0.08 | 1.41 | 1.39 | 1.55 | 0.04 | -0.05 | -0.02 | 1.214 | 0.597 | 87.80 | 7.7 |
| 15.0 | 0.98 | 1.14 | 1.06 | 0.04 | 0.09 | -0.05 | 1.32 | 1.42 | 1.42 | 0.09 | 0.04 | -0.06 | 1.183 | 0.586 | 89.09 | 7.4 |
| 15.5 | 0.99 | 1.05 | 0.91 | 0.03 | 0.03 | -0.02 | 1.23 | 1.42 | 1.33 | 0.01 | 0.06 | -0.03 | 1.147 | 0.579 | 90.98 | 7.2 |
| 16.0 | 1.02 | 1.04 | 1.00 | -0.01 | -0.01 | -0.05 | 1.23 | 1.34 | 1.37 | 0.06 | 0.01 | 0.00 | 1.159 | 0.567 | 91.97 | 7.0 |
| 16.5 | 1.09 | 0.96 | 0.99 | 0.05 | 0.00 | -0.03 | 1.25 | 1.44 | 1.31 | 0.01 | 0.02 | 0.01 | 1.159 | 0.576 | 96.36 | 7.2 |
| 17.0 | 0.98 | 0.86 | 0.86 | 0.00 | 0.01 | -0.01 | 1.25 | 1.35 | 1.33 | 0.07 | 0.00 | 0.00 | 1.117 | 0.587 | 101.11 | 7.4 |
| 17.5 | 0.97 | 0.94 | 0.83 | -0.03 | -0.01 | -0.03 | 1.30 | 1.32 | 1.24 | 0.07 | -0.01 | -0.03 | 1.116 | 0.577 | 102.36 | 7.2 |
| 18.0 | 0.94 | 0.80 | 0.88 | -0.02 | -0.01 | -0.06 | 1.28 | 1.34 | 1.26 | 0.04 | -0.01 | -0.04 | 1.103 | 0.586 | 106.84 | 7.4 |
| 18.5 | 0.79 | 0.76 | 0.75 | 0.00 | -0.01 | -0.01 | 1.31 | 1.29 | 1.28 | -0.01 | -0.04 | -0.08 | 1.066 | 0.607 | 113.76 | 8.0 |
| 19.0 | 0.71 | 0.68 | 0.71 | -0.01 | -0.01 | -0.01 | 1.27 | 1.29 | 1.19 | 0.02 | 0.01 | -0.05 | 1.032 | 0.606 | 116.79 | 8.2 |
| 19.5 | 0.62 | 0.60 | 0.65 | -0.04 | 0.01 | 0.04 | 1.29 | 1.27 | 1.25 | 0.06 | 0.03 | -0.05 | 1.010 | 0.628 | 124.17 | 8.9 |
| 20.0 | 0.64 | 0.59 | 0.61 | -0.07 | 0.01 | 0.02 | 1.25 | 1.17 | 1.16 | -0.01 | 0.01 | 0.01 | 0.990 | 0.603 | 122.27 | 8.4 |
| 20.5 | 0.49 | 0.52 | 0.56 | -0.02 | 0.03 | 0.08 | 1.13 | 1.06 | 1.16 | -0.02 | 0.00 | -0.03 | 0.938 | 0.596 | 123.88 | 8.8 |
| 21.0 | 0.48 | 0.50 | 0.45 | 0.00 | 0.00 | -0.01 | 1.08 | 0.98 | 1.08 | 0.00 | 0.02 | 0.01 | 0.903 | 0.579 | 123.30 | 8.7 |
| 21.5 | 0.46 | 0.51 | 0.43 | -0.02 | -0.03 | 0.01 | 1.02 | 0.99 | 1.05 | -0.01 | 0.01 | 0.03 | 0.892 | 0.574 | 125.00 | 8.7 |
| 22.0 | 0.42 | 0.44 | 0.37 | -0.01 | 0.00 | 0.00 | 0.95 | 1.01 | 0.99 | 0.01 | 0.01 | 0.01 | 0.859 | 0.573 | 127.86 | 9.2 |
| 22.5 | 0.36 | 0.37 | 0.38 | -0.04 | 0.02 | -0.01 | 0.92 | 0.90 | 0.89 | -0.02 | -0.01 | 0.01 | 0.820 | 0.550 | 125.43 | 9.3 |
| 23.0 | 0.35 | 0.33 | 0.32 | -0.01 | -0.01 | -0.01 | 0.80 | 0.80 | 0.80 | -0.02 | 0.00 | 0.01 | 0.776 | 0.517 | 120.57 | 9.3 |
| 23.5 | 0.35 | 0.34 | 0.33 | -0.01 | 0.00 | -0.01 | 0.72 | 0.70 | 0.71 | -0.06 | -0.01 | 0.00 | 0.751 | 0.473 | 112.64 | 8.7 |
| 24.0 | 0.37 | 0.37 | 0.36 | 0.04 | 0.02 | 0.00 | 0.69 | 0.65 | 0.65 | -0.01 | 0.01 | -0.01 | 0.750 | 0.441 | 107.34 | 7.9 |
| 24.5 | 0.41 | 0.42 | 0.42 | 0.01 | -0.01 | -0.01 | 0.64 | 0.62 | 0.62 | -0.01 | 0.00 | 0.00 | 0.765 | 0.411 | 102.13 | 6.8 |
| 25.0 | 0.43 | 0.44 | 0.45 | 0.03 | 0.00 | -0.01 | 0.62 | 0.59 | 0.61 | 0.00 | -0.01 | 0.00 | 0.773 | 0.395 | 99.99 | 6.3 |

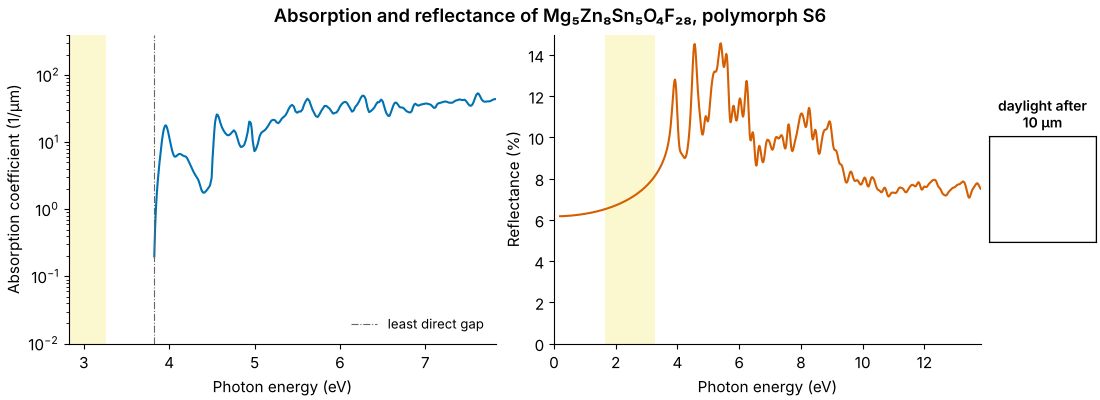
The absorption coefficient of the mean permittivity (left), and the reflectance face on as a mean over polarisations, smoothed by 0.05 eV (middle), moved up by 0.71 eV to HSE06's gap. Yellow marks the visible range. The square is the colour of daylight after 10 µm of the crystal, with no loss to reflection.

Daylight that has passed 10 µm of the crystal has the CIELAB coordinates L* 100, a* 0, b* 0, which is colourless. With no shift it has L* 100, a* 0, b* 0, which is colourless. Daylight and the eye are the CIE's standards, D65 and the observer of 1931. Excitons, which are left out, absorb below the gap, and so could colour it.

These are the most prominent peaks of the mean ε₂ between bands below 14 eV, after smoothing by 0.1 eV. The shares are those of the transitions within 0.25 eV of each, by the shells on which they start and end.

| Energy (eV) | ε₂ | Largest shares |
| --- | --- | --- |
| 3.98 | 0.84 | O p → Sn p 17%, Sn s → Sn p 11% and Sn p → Sn p 9% |
| 4.62 | 1.20 | O p → Sn p 15%, Sn s → Sn p 13% and F p → Sn p 9% |
| 5.54 | 2.19 | O p → Sn p 13%, F p → Sn p 10% and Sn s → Sn p 10% |
| 6.20 | 2.04 | O p → Sn p 13% and F p → Sn p 10% |
| 8.20 | 2.06 | F p → Sn p 18% |

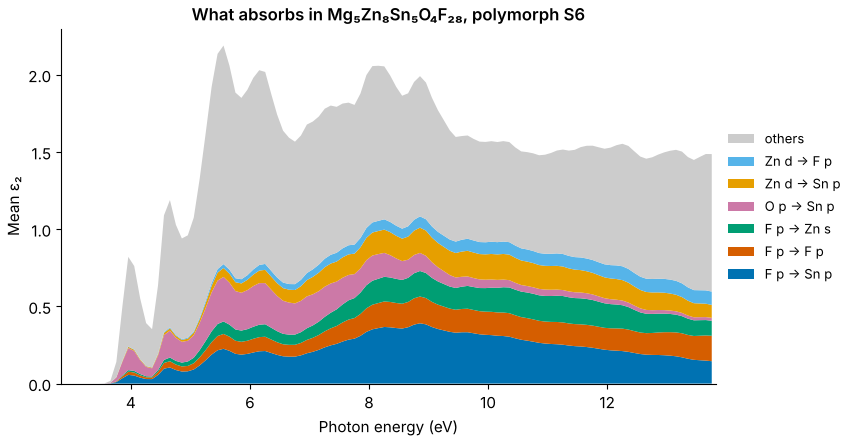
The mean ε₂, moved up by 0.71 eV to HSE06's gap, smoothed by 0.1 eV and split by the shells on which its transitions start and end. The shares are those at the coarser mesh's points, by the states' weights in the atoms' spheres.

#### Energy loss and films

A fast electron loses energy in proportion to −Im(1/ε), which peaks at a plasmon, where ε₁ passes through zero. A peak at which ε₁ stays far from zero comes from transitions between bands, and the main plasmon can lie above the range shown. Local fields, which are left out, move such peaks, and transitions above 30 eV count here only by their static part. The curve is highest near the end of its range, and isn't reliable there, since local fields can damp such a rise strongly and the calculated bands are running out.

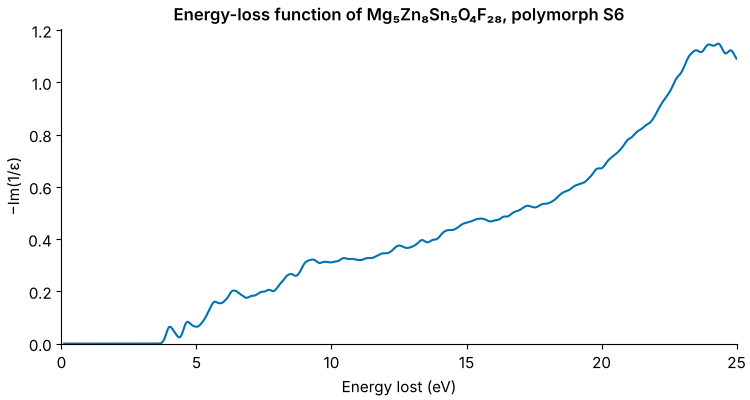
The loss function of the mean permittivity, as fast electrons would see it at small angles, moved up by 0.71 eV to HSE06's gap, smoothed by 0.1 eV.

A free-standing film of thickness d passes the share |(1 − r²) e^(iδ) / (1 − r² e^(2iδ))|² of the light, with r = (√ε − 1)/(√ε + 1) and δ = 2π √ε d/λ. The table gives it in %, for the mean permittivity.

| Wavelength (nm) | 50 nm | 200 nm | 1000 nm |
| --- | --- | --- | --- |
| 193 | 14.5 | 0.1 | 0.0 |
| 248 | 59.1 | 20.0 | 0.1 |
| 355 | 70.6 | 98.0 | 74.8 |
| 405 | 74.0 | 84.6 | 84.5 |
| 486 | 78.9 | 76.3 | 96.2 |
| 589 | 83.8 | 93.5 | 89.1 |
| 656 | 86.2 | 99.7 | 93.0 |
| 1064 | 93.9 | 80.4 | 94.7 |
| 1550 | 97.0 | 78.7 | 94.4 |
| 2500 | 98.8 | 86.6 | 82.7 |

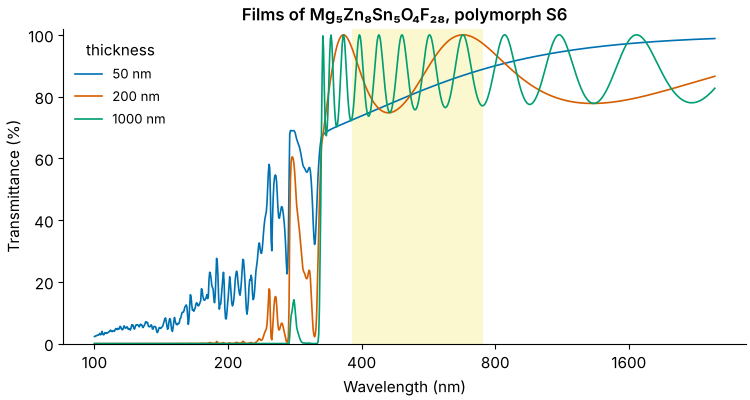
The transmittance of free-standing films of fine grains, with their interference fringes, moved up by 0.71 eV to HSE06's gap. Yellow marks the visible range.

#### Refractive index

Under the gap the principal indices are the roots of the tensor's eigenvalues, and the birefringence is the greatest less the least. The lattice's part, which lowers the index in the infrared, is left out.

| Wavelength (nm) | Least | Middle | Greatest | Mean | Birefringence |
| --- | --- | --- | --- | --- | --- |
| 355 | 1.768 | 1.781 | 1.959 | 1.836 | 0.191 |
| 405 | 1.723 | 1.738 | 1.851 | 1.771 | 0.127 |
| 486 | 1.690 | 1.705 | 1.788 | 1.728 | 0.097 |
| 589 | 1.670 | 1.685 | 1.754 | 1.703 | 0.084 |
| 656 | 1.663 | 1.677 | 1.742 | 1.694 | 0.079 |
| 1064 | 1.645 | 1.658 | 1.714 | 1.673 | 0.069 |
| 1550 | 1.639 | 1.653 | 1.706 | 1.666 | 0.067 |
| 2500 | 1.637 | 1.650 | 1.702 | 1.663 | 0.066 |
| 5000 | 1.635 | 1.648 | 1.700 | 1.661 | 0.065 |

The Abbe number is (n₅₈₉ − 1)/(n₄₈₆ − n₆₅₆) = 0.7029/0.03384 = 21. Infrared phonons and excitons, which are missing, would both lower it.

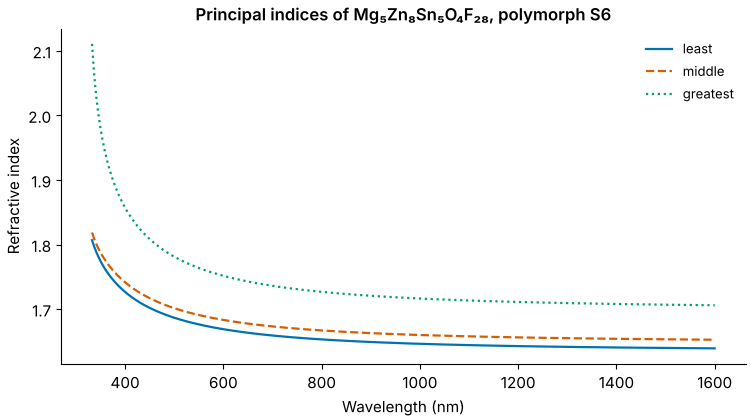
The three principal refractive indices where the crystal doesn't absorb by direct transitions, moved up by 0.71 eV to HSE06's gap. The lattice's part is left out.

Up to 2.87 eV the mean permittivity fits Sellmeier's form n² = 1.9620 + 0.7973 λ²/(λ² − 0.05249), with λ in µm, and misses by 2.8e-04 as a root mean square. From it come the group index, n − λ dn/dλ, and the dispersion of the group velocity, λ³/(2πc²) d²n/dλ². The lattice's part, which turns the dispersion negative in the infrared, is left out.

| Wavelength (nm) | Index | Group index | Dispersion (fs²/mm) |
| --- | --- | --- | --- |
| 486 | 1.728 | 1.898 | 590 |
| 589 | 1.703 | 1.802 | 375 |
| 656 | 1.694 | 1.769 | 304 |
| 1064 | 1.673 | 1.697 | 146 |
| 1550 | 1.666 | 1.677 | 92 |
| 2500 | 1.663 | 1.667 | 55 |

#### Excitons

The gap is indirect, so this is the exciton between the two band edges, and not the one that light makes directly. The band structure's run gave the edges' curvatures along x, y and z, as inverse masses in units of the free electron's: 0.073, 0.042, 0.010 for holes and 0.966, 0.436, 0.745 for electrons. Their means are 0.042 and 0.716, so the reduced mass is μ = 1/(0.042 + 0.716) = 1.320. With the electronic permittivity ε = 2.76, the hydrogen model binds an exciton by 13.606 eV × μ/ε² = 2360 meV, at a radius of 0.529 Å × ε/μ = 1.1 Å. That radius is under 8 Å, the least at which the model is trusted here, so the number only says that the exciton is tightly bound.

#### As a solar absorber

A film of thickness d with a mirror behind it absorbs the share 1 − exp(−2αd) of each energy in the standard spectrum AM1.5G (ASTM G173, 1000 W/m²), which gives its short-circuit current J. Its dark current is taken as the emission of a perfect absorber with its gap of 3.8167 eV, without spin–orbit coupling, at 300 K: J₀ = 2πq (kT)³ (x² + 2x + 2) exp(−x)/(h³c²) = 4.61e-58 mA/cm², with q the electron's charge and x the gap over kT. So a weak edge lowers the current, and isn't allowed to raise the open-circuit voltage, V = kT ln(J/J₀ + 1)/q. The efficiency is the greatest power on the diode's curve, J × V × the fill factor, over the sunlight's. All the sunlight above the gap would give 0.1 mA/cm² and 0.2%, which is Shockley and Queisser's limit. Defects, reflection and transport are left out.

| Thickness (nm) | J (mA/cm²) | Share of the light above the gap (%) | V (V) | Fill factor | Efficiency (%) |
| --- | --- | --- | --- | --- | --- |
| 50 | 0.03 | 39 | 3.320 | 0.955 | 0.1 |
| 100 | 0.04 | 55 | 3.329 | 0.955 | 0.1 |
| 200 | 0.05 | 68 | 3.334 | 0.955 | 0.1 |
| 500 | 0.06 | 80 | 3.338 | 0.955 | 0.2 |
| 1000 | 0.06 | 86 | 3.340 | 0.955 | 0.2 |
| 2000 | 0.06 | 89 | 3.341 | 0.955 | 0.2 |
| 5000 | 0.06 | 91 | 3.342 | 0.955 | 0.2 |

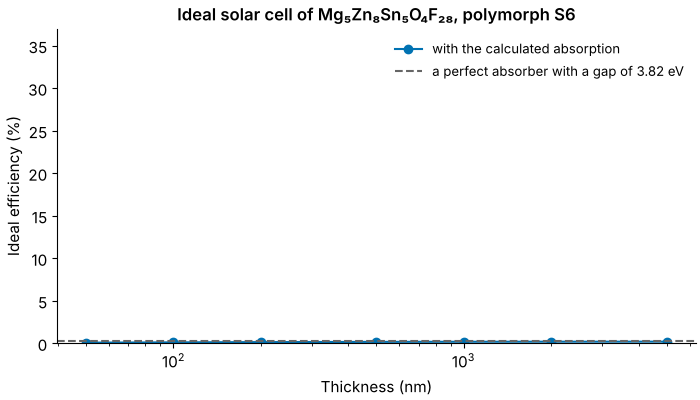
An ideal solar cell's efficiency against the film's thickness, with two passes of the light and a perfect absorber's dark current.

#### Error bars

Each value was found again from the coarser mesh's spectrum, and with the gap raised by its own error bar. Its error bar is the root of the sum of the two changes' squares. That covers the sampling of the Brillouin zone alone, and not along a₃, where both meshes have the same count. The last column has each value with r²SCAN+rVV10's own gap, and so shows how much it hangs on the functional. Neither covers excitons, local fields or the lattice's motion.

|  | Finer mesh | Coarser mesh | Gap raised by its error bar | ± | With no shift |
| --- | --- | --- | --- | --- | --- |
| Mean electronic permittivity after the shift | 2.759 | 2.758 | 2.748 | 0.011 | 2.915 |
| Least principal permittivity | 2.673 | 2.673 | 2.663 | 0.010 | 2.812 |
| Greatest principal permittivity | 2.888 | 2.887 | 2.876 | 0.012 | 3.071 |
| Mean index at 589 nm | 1.7029 | 1.7028 | 1.6985 | 0.0044 | 1.7715 |
| Birefringence at 589 nm without local fields | 0.0836 | 0.0833 | 0.0821 | 0.0016 | 0.1127 |
| Abbe number | 20.8 | 20.8 | 21.4 | 0.6 | 12.8 |
| Energy at which absorption first reaches 1 per µm (eV) | 3.844 | 3.876 | 3.901 | 0.065 | 3.143 |
| Absorption 0.5 eV above the least direct gap (1/µm) | 2.97 | 2.23 | 3.01 | 0.74 | 2.46 |
| Absorption 1 eV above the least direct gap (1/µm) | 9.07 | 10.32 | 8.92 | 1.26 | 7.43 |
| Ideal solar efficiency of a 500 nm film (%) | 0.18 | 0.13 | 0.10 | 0.10 | 3.05 |
| Ideal solar efficiency of a 2 µm film (%) | 0.20 | 0.14 | 0.11 | 0.11 | 3.25 |
| Solar limit of a perfect absorber with the same gap (%) | 0.22 | 0.22 | 0.13 | 0.09 | 3.38 |
| Reflectance at 589 nm (%) | 6.77 | 6.76 | 6.70 | 0.06 | 7.75 |

The error bar of HSE06's gaps is the 0.0548 eV between its two meshes, and covers the mesh alone.

#### Limits

The shift rests on HSE06. Another hybrid can give another gap, which the error bars don't cover.

The exciton's radius is too small for the hydrogen model, so its binding is only a rough size.

Local fields differ between the axes, so they can change the birefringence by far more than its error bar here. A self-consistent response to a field includes them, and this spectrum doesn't.



Further known sources of error: the limited number of empty bands.

## Carrier masses of Mg5Zn8Sn5O4F28 (S6)

The bands are VASP's, in r²SCAN, with a Hubbard U where the polymorph has one.

The values are those of state S6, which stands for the polymorph.

### The bands

The cell, in Å, is the one relaxed in r²SCAN+rVV10, with 50 atoms. Tensors below are in its Cartesian frame, directions in square brackets are the nearest short multiples of its vectors, within 8°, and k-points are fractions of its reciprocal vectors.

```
    6.4696    -0.0146    -0.0036
    0.9334    10.0145    -0.0008
    0.0317     3.5117     9.7855
```

The density was found in r²SCAN without spin–orbit coupling, in VASP, with plane waves to 500 eV on a 4×3×3 mesh. rVV10, which serves the forces, is left out.

VASP printed these iterations, with the energy, its change and the residuals:

```
       N       E                     dE             d eps       ncg     rms          rms(c)
DAV:   1    -0.461709542339E+03   -0.46171E+03   -0.63655E+00 15248   0.319E+01    0.235E+00
DAV:   2    -0.461737933943E+03   -0.28392E-01   -0.23296E+00 13280   0.307E+01    0.129E+00
DAV:   3    -0.461830414530E+03   -0.92481E-01   -0.14042E+00 14640   0.156E+01    0.929E-01
DAV:   4    -0.461951439161E+03   -0.12102E+00   -0.13065E+00 17280   0.896E+00    0.797E-01
DAV:   5    -0.461965378526E+03   -0.13939E-01   -0.13907E-01 18536   0.260E+00    0.669E-01
DAV:   6    -0.461967803283E+03   -0.24248E-02   -0.19662E-02 14792   0.192E+00    0.383E-01
DAV:   7    -0.461967043917E+03    0.75937E-03   -0.85771E-03 12296   0.137E+00    0.245E-01
DAV:   8    -0.461965931049E+03    0.11129E-02   -0.54128E-03 11560   0.134E+00    0.178E-01
DAV:   9    -0.461966218993E+03   -0.28794E-03   -0.99988E-03 15568   0.519E-01    0.997E-02
DAV:  10    -0.461966106633E+03    0.11236E-03   -0.10336E-03 13192   0.306E-01    0.984E-02
DAV:  11    -0.461966134326E+03   -0.27693E-04   -0.95071E-05  6688   0.236E-01    0.781E-02
DAV:  12    -0.461966259576E+03   -0.12525E-03   -0.16985E-04  6784   0.214E-01    0.282E-02
DAV:  13    -0.461966232200E+03    0.27376E-04   -0.14619E-04  6688   0.194E-01    0.148E-02
DAV:  14    -0.461966243651E+03   -0.11451E-04   -0.10571E-04  6544   0.138E-01    0.108E-02
DAV:  15    -0.461966252948E+03   -0.92962E-05   -0.73015E-05  6280   0.140E-01
   1 F= -.46196625E+03 E0= -.46196625E+03  d E =-.668791E-14
```

Transport needs the bands' slopes within a few kT of each edge, which a uniform mesh smooths over where a valley is narrow. So the levels were found on a 6×6×4 mesh, and its spacing was then halved, up to three times, wherever a band bends sharply near an edge. That gave 83 distinct k-points, 76 of them on the uniform mesh. 3 valence and 6 conduction bands come within 1.2 eV of the edges, and BoltzTraP2 fitted each by a Fourier series that reaches 104 Å in real space. The density, the levels and the fit took 8424 s on 16 CPUs (AMD EPYC).

These are the levels in eV that VASP returned at those k-points, beginning with the nearest to either edge. V1 is the highest valence level and C1 the lowest conduction level.

| k | V3 | V2 | V1 | C1 | C2 | C3 |
| --- | --- | --- | --- | --- | --- | --- |
| (0.5, 0.5, 0) | 1.8938 | 2.0471 | 2.7331 | 5.8589 | 6.3094 | 6.6618 |
| (0, 0, 0.5) | 1.6535 | 2.1517 | 2.7422 | 6.0223 | 6.2039 | 6.5522 |
| (0.167, 0.167, 0.5) | 1.6884 | 2.1377 | 2.7403 | 6.0023 | 6.1722 | 6.5219 |
| (0, 0.167, 0.5) | 1.6385 | 2.1506 | 2.7402 | 6.0174 | 6.1539 | 6.5953 |
| (0.167, 0, 0.5) | 1.6981 | 2.1389 | 2.7391 | 6.0060 | 6.2738 | 6.4257 |
| (0.5, 0, 0) | 1.8815 | 2.0436 | 2.7384 | 5.9897 | 6.3273 | 6.6099 |
| (0.333, 0.167, 0.5) | 1.7853 | 2.1074 | 2.7383 | 5.9650 | 6.1860 | 6.4655 |
| (0.5, 0, 0.25) | 1.8529 | 2.0692 | 2.7380 | 6.0410 | 6.1605 | 6.4836 |
| (0.5, 0, 0.5) | 1.8285 | 2.0900 | 2.7375 | 5.9798 | 6.1934 | 6.3470 |
| (0.333, 0.167, −0.25) | 1.8071 | 2.0895 | 2.7374 | 6.0497 | 6.1651 | 6.4748 |
| (0.5, 0.167, 0) | 1.8845 | 2.0445 | 2.7371 | 5.9582 | 6.2974 | 6.6561 |
| (0.5, 0.167, 0.25) | 1.8576 | 2.0677 | 2.7367 | 6.0531 | 6.1495 | 6.4570 |
| (0.5, 0.167, −0.25) | 1.8554 | 2.0708 | 2.7366 | 5.9910 | 6.1476 | 6.5123 |
| (0.167, 0.333, 0.5) | 1.6676 | 2.1358 | 2.7365 | 5.9989 | 6.1089 | 6.5533 |
| (0, 0.333, 0.5) | 1.6075 | 2.1483 | 2.7363 | 6.0098 | 6.0814 | 6.6232 |
| (0.333, 0, 0.5) | 1.7859 | 2.1084 | 2.7363 | 5.9757 | 6.2410 | 6.3960 |
| (0.5, 0.167, 0.5) | 1.8325 | 2.0895 | 2.7362 | 5.9770 | 6.1934 | 6.3196 |
| (0.333, 0.167, 0.25) | 1.8325 | 2.0742 | 2.7355 | 6.0475 | 6.2096 | 6.5072 |
| (0.333, 0.333, 0.5) | 1.7848 | 2.1061 | 2.7353 | 5.9657 | 6.1402 | 6.4810 |
| (0.333, 0, −0.25) | 1.8062 | 2.0894 | 2.7351 | 6.0903 | 6.2024 | 6.4280 |
| (0.333, 0.333, −0.25) | 1.8118 | 2.0877 | 2.7349 | 5.9682 | 6.2183 | 6.5015 |
| (0.167, 0.167, −0.25) | 1.7439 | 2.1082 | 2.7347 | 6.1337 | 6.2272 | 6.5323 |
| (0.333, 0.167, 0) | 1.8587 | 2.0505 | 2.7347 | 6.0859 | 6.2012 | 6.6910 |
| (0.5, 0.333, 0) | 1.8907 | 2.0462 | 2.7345 | 5.8917 | 6.2943 | 6.6758 |
| (0, 0.5, 0.5) | 1.5918 | 2.1472 | 2.7344 | 6.0150 | 6.0425 | 6.6346 |
| (0.5, 0.333, 0.25) | 1.8648 | 2.0679 | 2.7342 | 5.9846 | 6.1667 | 6.4412 |
| (0.333, 0, 0.25) | 1.8368 | 2.0739 | 2.7341 | 6.0198 | 6.2567 | 6.5869 |
| (0.167, −0.167, 0.5) | 1.6882 | 2.1383 | 2.7340 | 6.0046 | 6.2637 | 6.4392 |
| (0.5, 0.333, −0.25) | 1.8626 | 2.0710 | 2.7340 | 5.9274 | 6.1978 | 6.4403 |
| (0.5, 0.333, 0.5) | 1.8405 | 2.0883 | 2.7337 | 5.9726 | 6.1543 | 6.3154 |
| (0.5, 0.417, 0) | 1.8930 | 2.0469 | 2.7334 | 5.8676 | 6.3043 | 6.6672 |
| (0.417, 0.417, −0.125) | 1.8704 | 2.0595 | 2.7335 | 5.8934 | 6.2941 | 6.5470 |
| (0.5, 0.417, −0.125) | 1.8840 | 2.0549 | 2.7333 | 5.8778 | 6.2852 | 6.5385 |
| (0.333, 0, 0) | 1.8624 | 2.0485 | 2.7330 | 6.0463 | 6.3456 | 6.6493 |
| (0.5, 0.5, 0.125) | 1.8855 | 2.0544 | 2.7330 | 5.8759 | 6.3012 | 6.5067 |
| (0.5, 0.5, 0.25) | 1.8673 | 2.0696 | 2.7328 | 5.9198 | 6.2308 | 6.3836 |
| (0.417, 0.417, 0) | 1.8842 | 2.0483 | 2.7328 | 5.8976 | 6.2854 | 6.6593 |
| (0.5, 0.5, 0.5) | 1.8445 | 2.0878 | 2.7326 | 5.9754 | 6.1129 | 6.3387 |
| (0.167, 0, −0.25) | 1.7439 | 2.1086 | 2.7325 | 6.1178 | 6.3396 | 6.4794 |
| (0, 0, 0.25) | 1.7257 | 2.1116 | 2.7323 | 6.1350 | 6.3335 | 6.5089 |
| (0.167, 0.333, −0.25) | 1.7377 | 2.1064 | 2.7320 | 6.1056 | 6.1839 | 6.5801 |
| (0.167, 0.167, 0.25) | 1.7595 | 2.0969 | 2.7319 | 6.0786 | 6.2864 | 6.5521 |
| (0.333, 0.333, 0.25) | 1.8308 | 2.0756 | 2.7319 | 6.0907 | 6.1230 | 6.4050 |
| (0.333, 0.333, 0) | 1.8621 | 2.0510 | 2.7317 | 6.0069 | 6.2360 | 6.6519 |
| (0.167, 0, 0.25) | 1.7710 | 2.0971 | 2.7316 | 6.0921 | 6.3547 | 6.4651 |
| (0.167, 0.5, 0.5) | 1.6575 | 2.1353 | 2.7315 | 6.0115 | 6.0943 | 6.4712 |
| (0, 0.167, −0.25) | 1.7262 | 2.1117 | 2.7313 | 6.1497 | 6.2605 | 6.5659 |
| (0.417, 0.5, 0) | 1.8870 | 2.0477 | 2.7313 | 5.8804 | 6.3258 | 6.6432 |
| (0.333, −0.167, 0.5) | 1.7860 | 2.1081 | 2.7311 | 5.9867 | 6.2340 | 6.3909 |
| (0.417, 0.5, 0.125) | 1.8811 | 2.0533 | 2.7307 | 5.9087 | 6.2888 | 6.4911 |
| (0.167, −0.333, 0.5) | 1.6682 | 2.1365 | 2.7302 | 6.0073 | 6.1647 | 6.4298 |
| (0.333, 0.5, 0.5) | 1.7848 | 2.1060 | 2.7302 | 5.9894 | 6.1179 | 6.3932 |
| (0.333, 0.5, −0.25) | 1.8155 | 2.0859 | 2.7302 | 5.9557 | 6.2260 | 6.5759 |
| (0.333, −0.167, −0.25) | 1.8099 | 2.0877 | 2.7302 | 6.0662 | 6.2170 | 6.4820 |
| (0, 0.167, 0.25) | 1.7130 | 2.1104 | 2.7296 | 6.1021 | 6.3088 | 6.5361 |
| (0.333, −0.167, 0.25) | 1.8397 | 2.0750 | 2.7291 | 6.0058 | 6.2389 | 6.6037 |
| (0.333, −0.167, 0) | 1.8695 | 2.0470 | 2.7283 | 5.9935 | 6.4330 | 6.6747 |
| (0.333, −0.333, 0.5) | 1.7855 | 2.1069 | 2.7280 | 5.9959 | 6.1667 | 6.3679 |
| (0, 0.333, −0.25) | 1.7145 | 2.1110 | 2.7278 | 6.1293 | 6.1943 | 6.6561 |
| (0.333, −0.333, −0.25) | 1.8145 | 2.0859 | 2.7278 | 6.0083 | 6.2005 | 6.5770 |
| (0.167, 0.333, 0.25) | 1.7494 | 2.0971 | 2.7277 | 6.0915 | 6.2166 | 6.4957 |
| (0.167, −0.167, −0.25) | 1.7377 | 2.1073 | 2.7274 | 6.1056 | 6.3165 | 6.4707 |
| (0.167, −0.167, 0.25) | 1.7726 | 2.0975 | 2.7271 | 6.1031 | 6.3391 | 6.4401 |
| (0.333, 0.5, 0) | 1.8692 | 2.0493 | 2.7270 | 5.9433 | 6.3592 | 6.6025 |
| (0.167, 0.5, −0.25) | 1.7317 | 2.1050 | 2.7269 | 6.0895 | 6.1835 | 6.5612 |
| (0.333, 0.5, 0.25) | 1.8336 | 2.0766 | 2.7268 | 6.0234 | 6.2046 | 6.3434 |
| (0.167, 0.167, 0) | 1.8206 | 2.0551 | 2.7267 | 6.1863 | 6.3566 | 6.6386 |
| (0, 0.333, 0.25) | 1.7015 | 2.1096 | 2.7261 | 6.0811 | 6.2433 | 6.5910 |
| (0.167, 0, 0) | 1.8243 | 2.0544 | 2.7255 | 6.1564 | 6.4916 | 6.6177 |
| (0.333, −0.333, 0.25) | 1.8382 | 2.0763 | 2.7253 | 6.0002 | 6.2248 | 6.4459 |
| (0.333, −0.333, 0) | 1.8729 | 2.0473 | 2.7252 | 5.9478 | 6.4403 | 6.6337 |
| (0, 0.5, 0.25) | 1.7025 | 2.1098 | 2.7251 | 6.0912 | 6.1961 | 6.6558 |
| (0.167, −0.333, −0.25) | 1.7317 | 2.1055 | 2.7246 | 6.0992 | 6.2263 | 6.4889 |
| (0.167, 0.333, 0) | 1.8211 | 2.0543 | 2.7236 | 6.2042 | 6.2766 | 6.5669 |
| (0.167, 0.5, 0.25) | 1.7514 | 2.0976 | 2.7233 | 6.1302 | 6.1745 | 6.4374 |
| (0, 0, 0) | 1.8055 | 2.0555 | 2.7230 | 6.2244 | 6.5588 | 6.6142 |
| (0.167, −0.333, 0.25) | 1.7630 | 2.0977 | 2.7229 | 6.1145 | 6.2397 | 6.4518 |
| (0, 0.167, 0) | 1.8057 | 2.0551 | 2.7214 | 6.2304 | 6.4586 | 6.6192 |
| (0.167, −0.167, 0) | 1.8286 | 2.0528 | 2.7210 | 6.1469 | 6.4583 | 6.6363 |
| (0.167, 0.5, 0) | 1.8253 | 2.0528 | 2.7192 | 6.1437 | 6.3645 | 6.5368 |
| (0, 0.333, 0) | 1.8056 | 2.0543 | 2.7183 | 6.2246 | 6.3889 | 6.5729 |
| (0.167, −0.333, 0) | 1.8292 | 2.0519 | 2.7179 | 6.1360 | 6.4165 | 6.5784 |
| (0, 0.5, 0) | 1.8055 | 2.0541 | 2.7168 | 6.2080 | 6.3830 | 6.5665 |

BoltzTraP2 returned 2.7422 eV for the valence band's top and 5.8591 eV for the conduction band's bottom. Their difference is a gap of 3.117 eV, against 3.115 eV in the run that relaxed the cell, which had rVV10 and other settings. A semilocal gap is too narrow, and a hybrid functional widens it by mixing in exact exchange. In separate runs in our DFT code, the dielectric-dependent hybrid of r²SCAN made this state's gap 2.179 eV wider than r²SCAN did, so for transport the two sides were moved that much further apart. That matters only for carriers that heat excites across it, and leaves the masses as they are.

A series can swing between its points, so 40 further k-points beside the edges were calculated and kept out of the fit:

| k | V1 calculated | V1 fitted | C1 calculated | C1 fitted |
| --- | --- | --- | --- | --- |
| (−0.005, 0.007, −0.482) | 2.7421 | 2.7421 | 6.0230 | 6.0232 |
| (0.026, −0.019, −0.487) | 2.7420 | 2.7419 | 6.0220 | 6.0224 |
| (0.016, 0.047, 0.452) | 2.7416 | 2.7415 | 6.0257 | 6.0261 |
| (0.068, −0.038, 0.412) | 2.7396 | 2.7395 | 6.0370 | 6.0391 |
| (−0.005, 0.174, −0.482) | 2.7400 | 2.7400 | 6.0193 | 6.0194 |
| (0.026, 0.148, −0.487) | 2.7411 | 2.7410 | 6.0197 | 6.0203 |
| (0.016, 0.214, 0.452) | 2.7388 | 2.7387 | 6.0135 | 6.0136 |
| (0.068, 0.129, 0.412) | 2.7396 | 2.7395 | 6.0269 | 6.0262 |
| (0.162, 0.007, −0.482) | 2.7394 | 2.7394 | 6.0080 | 6.0088 |
| (0.193, −0.019, −0.487) | 2.7378 | 2.7379 | 6.0014 | 6.0023 |
| (0.183, 0.047, 0.452) | 2.7390 | 2.7391 | 6.0054 | 6.0039 |
| (0.235, −0.038, 0.412) | 2.7352 | 2.7352 | 6.0034 | 6.0009 |
| (0.162, 0.174, −0.482) | 2.7404 | 2.7404 | 6.0049 | 6.0057 |
| (0.193, 0.148, −0.487) | 2.7401 | 2.7401 | 5.9985 | 5.9988 |
| (0.183, 0.214, 0.452) | 2.7386 | 2.7387 | 5.9982 | 5.9973 |
| (0.235, 0.129, 0.412) | 2.7380 | 2.7380 | 5.9983 | 5.9961 |
| (0.329, 0.174, −0.482) | 2.7384 | 2.7384 | 5.9652 | 5.9648 |
| (0.359, 0.148, −0.487) | 2.7383 | 2.7382 | 5.9640 | 5.9653 |
| (0.349, 0.214, 0.452) | 2.7374 | 2.7375 | 5.9697 | 5.9727 |
| (0.401, 0.129, 0.412) | 2.7377 | 2.7377 | 5.9827 | 5.9886 |
| (0.329, −0.493, 0.018) | 2.7264 | 2.7264 | 5.9501 | 5.9512 |
| (0.359, 0.481, 0.013) | 2.7288 | 2.7288 | 5.9250 | 5.9237 |
| (0.349, −0.453, −0.048) | 2.7275 | 2.7275 | 5.9208 | 5.9194 |
| (0.401, 0.462, −0.088) | 2.7319 | 2.7320 | 5.8905 | 5.8895 |
| (0.495, 0.341, 0.018) | 2.7344 | 2.7345 | 5.8924 | 5.8926 |
| (−0.474, 0.315, 0.013) | 2.7339 | 2.7340 | 5.8961 | 5.8950 |
| (−0.484, 0.381, −0.048) | 2.7333 | 2.7333 | 5.8746 | 5.8750 |
| (−0.432, 0.295, −0.088) | 2.7317 | 2.7317 | 5.9069 | 5.9110 |
| (0.495, 0.341, −0.232) | 2.7341 | 2.7341 | 5.9200 | 5.9215 |
| (−0.474, 0.315, −0.237) | 2.7332 | 2.7332 | 5.9328 | 5.9338 |
| (−0.484, 0.381, −0.298) | 2.7328 | 2.7328 | 5.9369 | 5.9309 |
| (−0.432, 0.295, −0.338) | 2.7312 | 2.7313 | 5.9774 | 5.9599 |
| (0.495, −0.493, 0.018) | 2.7331 | 2.7331 | 5.8594 | 5.8593 |
| (−0.474, 0.481, 0.013) | 2.7329 | 2.7329 | 5.8608 | 5.8609 |
| (−0.484, −0.453, −0.048) | 2.7333 | 2.7332 | 5.8685 | 5.8686 |
| (−0.432, 0.462, −0.088) | 2.7311 | 2.7311 | 5.8852 | 5.8846 |
| (0.495, −0.493, 0.268) | 2.7327 | 2.7327 | 5.9270 | 5.9263 |
| (−0.474, 0.481, 0.263) | 2.7329 | 2.7329 | 5.9238 | 5.9232 |
| (−0.484, −0.453, 0.202) | 2.7332 | 2.7332 | 5.8947 | 5.8943 |
| (−0.432, 0.462, 0.162) | 2.7321 | 2.7322 | 5.8922 | 5.8925 |

Over all the bands, weighted by how near each level is to its edge, the root mean square miss is 2.1 meV. The series doesn't overshoot the calculated edges.

### Valleys and band edges

A valley is a minimum of a band's distance from the gap. Minima with a barrier of under 15 meV between them count as one valley, which is placed at a point of symmetry if it holds one, and its depth is that of its lowest point. These lie within 0.3 eV of their edge. Copies are those that symmetry makes, less any that are joined in that way, and more copies or bands hold more carriers at the same energy.

| Carriers | k | Depth (eV) | Copies | Bands |
| --- | --- | --- | --- | --- |
| holes | (0, 0, 0.5) | 0.000 | 1 | 1 |
| electrons | (0.5, 0.5, 0) | 0.000 | 1 | 1 |
| electrons | (0, 0.5, 0.5) | 0.184 | 1 | 1 |

The highest valence band is 0.03 eV wide among the calculated points, and the lowest conduction band 0.37 eV.

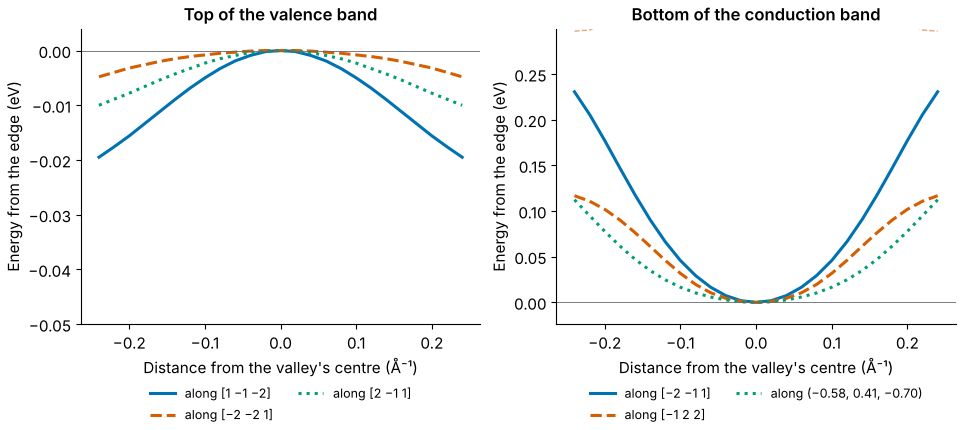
The interpolated bands of Mg5Zn8Sn5O4F28 (S6) near each edge, in r²SCAN, along the three principal axes of that side's conductivity. Thick lines are the band at the edge, and thin ones any of the next three that come into view. The two panels have their own scales.

The band at the holes' edge, in eV from that edge, through k = (0, 0, 0.5):

| Distance (Å⁻¹) | Along [1 −1 −2] | Along [−2 −2 1] | Along [2 −1 1] |
| --- | --- | --- | --- |
| −0.24 | −0.0195 | −0.0048 | −0.0100 |
| −0.22 | −0.0176 | −0.0040 | −0.0089 |
| −0.20 | −0.0156 | −0.0032 | −0.0078 |
| −0.18 | −0.0134 | −0.0026 | −0.0066 |
| −0.16 | −0.0112 | −0.0020 | −0.0054 |
| −0.14 | −0.0090 | −0.0015 | −0.0043 |
| −0.12 | −0.0069 | −0.0011 | −0.0033 |
| −0.10 | −0.0050 | −0.0008 | −0.0023 |
| −0.08 | −0.0033 | −0.0005 | −0.0015 |
| −0.06 | −0.0019 | −0.0003 | −0.0009 |
| −0.04 | −0.0009 | −0.0001 | −0.0004 |
| −0.02 | −0.0002 | 0.0000 | −0.0001 |
| 0.00 | 0.0000 | 0.0000 | 0.0000 |
| 0.02 | −0.0002 | 0.0000 | −0.0001 |
| 0.04 | −0.0009 | −0.0001 | −0.0004 |
| 0.06 | −0.0019 | −0.0003 | −0.0009 |
| 0.08 | −0.0033 | −0.0005 | −0.0015 |
| 0.10 | −0.0050 | −0.0008 | −0.0023 |
| 0.12 | −0.0069 | −0.0011 | −0.0033 |
| 0.14 | −0.0090 | −0.0015 | −0.0043 |
| 0.16 | −0.0112 | −0.0020 | −0.0054 |
| 0.18 | −0.0134 | −0.0026 | −0.0066 |
| 0.20 | −0.0156 | −0.0032 | −0.0078 |
| 0.22 | −0.0176 | −0.0040 | −0.0089 |
| 0.24 | −0.0195 | −0.0048 | −0.0100 |

Its rise is its mean move away from the gap at ±0.04 Å⁻¹, and a parabola has m/mₑ = 3.81 eV Å² × k² over that rise. These masses are the fitted series' at this one point, and the next section's average over all the warm carriers. A rise that is smaller than the fit's miss of 2.1 meV gives only a rough one.

| Along | Rise (meV) | Mass (mₑ) |
| --- | --- | --- |
| [1 −1 −2] | 0.90 | 6.8 |
| [−2 −2 1] | 0.10 | flat |
| [2 −1 1] | 0.40 | 15 |

The band at the electrons' edge, in eV from that edge, through k = (0.5, 0.5, 0):

| Distance (Å⁻¹) | Along [−2 −1 1] | Along [−1 2 2] | Along (−0.58, 0.41, −0.70) |
| --- | --- | --- | --- |
| −0.24 | 0.2306 | 0.1167 | 0.1123 |
| −0.22 | 0.2057 | 0.1107 | 0.0948 |
| −0.20 | 0.1772 | 0.1018 | 0.0777 |
| −0.18 | 0.1471 | 0.0901 | 0.0616 |
| −0.16 | 0.1177 | 0.0763 | 0.0471 |
| −0.14 | 0.0904 | 0.0612 | 0.0347 |
| −0.12 | 0.0662 | 0.0458 | 0.0245 |
| −0.10 | 0.0457 | 0.0316 | 0.0164 |
| −0.08 | 0.0292 | 0.0195 | 0.0102 |
| −0.06 | 0.0164 | 0.0104 | 0.0057 |
| −0.04 | 0.0072 | 0.0043 | 0.0025 |
| −0.02 | 0.0017 | 0.0009 | 0.0005 |
| 0.00 | −0.0002 | −0.0002 | −0.0002 |
| 0.02 | 0.0017 | 0.0009 | 0.0005 |
| 0.04 | 0.0072 | 0.0043 | 0.0025 |
| 0.06 | 0.0164 | 0.0104 | 0.0057 |
| 0.08 | 0.0292 | 0.0195 | 0.0102 |
| 0.10 | 0.0457 | 0.0316 | 0.0164 |
| 0.12 | 0.0662 | 0.0458 | 0.0245 |
| 0.14 | 0.0904 | 0.0612 | 0.0347 |
| 0.16 | 0.1177 | 0.0763 | 0.0471 |
| 0.18 | 0.1471 | 0.0901 | 0.0616 |
| 0.20 | 0.1772 | 0.1018 | 0.0777 |
| 0.22 | 0.2057 | 0.1107 | 0.0948 |
| 0.24 | 0.2306 | 0.1167 | 0.1123 |

Its rises and masses are found in the same way.

| Along | Rise (meV) | Mass (mₑ) |
| --- | --- | --- |
| [−2 −1 1] | 7.40 | 0.82 |
| [−1 2 2] | 4.50 | 1.4 |
| (−0.58, 0.41, −0.70) | 2.70 | 2.3 |

### Effective masses

The mass that counts for conduction averages over every valley and band that the carriers occupy. With one time τ between collisions, σ = ne²τ/m, so the calculated σ/τ and n give the tensor 1/m without any knowledge of τ.

For holes at 300 K, BoltzTraP2 returned these densities and conductivities, with σ/τ in 10¹⁶ S/(m s):

| Fermi level into the band (eV) | Holes per cm³ | xx | xy | xz | yy | yz | zz |
| --- | --- | --- | --- | --- | --- | --- | --- |
| −0.310 | 1.29×10¹⁶ | 0.0001 | 0.0000 | 0.0000 | 0.0002 | 0.0001 | 0.0002 |
| −0.290 | 2.79×10¹⁶ | 0.0003 | 0.0000 | −0.0001 | 0.0005 | 0.0002 | 0.0005 |
| −0.270 | 6.04×10¹⁶ | 0.0007 | 0.0000 | −0.0001 | 0.0010 | 0.0004 | 0.0012 |
| −0.250 | 1.31×10¹⁷ | 0.0015 | 0.0000 | −0.0003 | 0.0021 | 0.0009 | 0.0025 |
| −0.230 | 2.84×10¹⁷ | 0.0032 | −0.0001 | −0.0007 | 0.0046 | 0.0019 | 0.0055 |
| −0.210 | 6.15×10¹⁷ | 0.0069 | −0.0002 | −0.0015 | 0.0100 | 0.0040 | 0.0119 |
| −0.190 | 1.33×10¹⁸ | 0.0148 | −0.0005 | −0.0032 | 0.0216 | 0.0087 | 0.0257 |
| −0.170 | 2.89×10¹⁸ | 0.0321 | −0.0011 | −0.0070 | 0.0468 | 0.0189 | 0.0556 |
| −0.150 | 6.26×10¹⁸ | 0.0695 | −0.0023 | −0.0151 | 0.1013 | 0.0409 | 0.1204 |
| −0.130 | 1.35×10¹⁹ | 0.1501 | −0.0050 | −0.0325 | 0.2185 | 0.0883 | 0.2597 |
| −0.110 | 2.92×10¹⁹ | 0.3221 | −0.0108 | −0.0699 | 0.4690 | 0.1896 | 0.5576 |
| −0.090 | 6.25×10¹⁹ | 0.6834 | −0.0233 | −0.1484 | 0.9949 | 0.4027 | 1.1836 |

Between those rows, the 1.0×10¹⁷ holes per cm³ of a net doping of 10¹⁷ have this σ/τ, in the same unit:

```
    0.001114    -0.000037    -0.000241
   -0.000037     0.001622     0.000655
   -0.000241     0.000655     0.001928
```

Dividing by ne²/mₑ = 0.2818, also in that unit, gives 1/m in 1/mₑ:

```
    0.00395    -0.00013    -0.00086
   -0.00013     0.00576     0.00232
   -0.00086     0.00232     0.00684
```

Its principal masses are over 30 along [−1 1 2], over 30 along [2 2 −1] and over 30 along [2 −1 1]. The conductivity mass of grains side by side is their harmonic mean, 181 mₑ, which says only that the band is flat and its carriers are localised. The Fermi level lies 0.257 eV from the edge, inside the gap, where one parabolic band of free electrons would hold 1.21×10¹⁵ per cm³. The density-of-states mass is therefore (1.00×10¹⁷/1.21×10¹⁵)^(2/3) = 19.0 mₑ.

With four different tenths of the k-points left out of the fit, though never the two at the edges, the conductivity mass is 182.3, 183.5, 181.8 and 182.1. Its largest change, 2.2 mₑ, is taken as the error from the sampling.

For electrons at 300 K, BoltzTraP2 returned these densities and conductivities, with σ/τ in 10¹⁶ S/(m s):

| Fermi level into the band (eV) | Electrons per cm³ | xx | xy | xz | yy | yz | zz |
| --- | --- | --- | --- | --- | --- | --- | --- |
| −0.210 | 1.46×10¹⁶ | 0.0329 | 0.0077 | −0.0092 | 0.0245 | −0.0017 | 0.0230 |
| −0.190 | 3.17×10¹⁶ | 0.0713 | 0.0168 | −0.0200 | 0.0531 | −0.0037 | 0.0499 |
| −0.170 | 6.86×10¹⁶ | 0.1545 | 0.0363 | −0.0434 | 0.1150 | −0.0081 | 0.1082 |
| −0.150 | 1.49×10¹⁷ | 0.3348 | 0.0787 | −0.0941 | 0.2492 | −0.0175 | 0.2344 |
| −0.130 | 3.22×10¹⁷ | 0.7248 | 0.1703 | −0.2037 | 0.5393 | −0.0379 | 0.5074 |
| −0.110 | 6.96×10¹⁷ | 1.5670 | 0.3680 | −0.4404 | 1.1657 | −0.0822 | 1.0968 |
| −0.090 | 1.50×10¹⁸ | 3.3778 | 0.7927 | −0.9489 | 2.5111 | −0.1780 | 2.3634 |
| −0.070 | 3.22×10¹⁸ | 7.2357 | 1.6953 | −2.0311 | 5.3710 | −0.3853 | 5.0589 |
| −0.050 | 6.83×10¹⁸ | 15.3021 | 3.5733 | −4.2879 | 11.3234 | −0.8323 | 10.6824 |
| −0.030 | 1.42×10¹⁹ | 31.5705 | 7.3230 | −8.8151 | 23.2130 | −1.7887 | 21.9739 |
| −0.010 | 2.84×10¹⁹ | 62.3947 | 14.2940 | −17.3023 | 45.3118 | −3.7894 | 43.2028 |
| +0.010 | 5.38×10¹⁹ | 115.6880 | 25.9601 | −31.6892 | 82.1772 | −7.7525 | 79.5279 |
| +0.030 | 9.60×10¹⁹ | 198.3160 | 43.1898 | −53.2512 | 135.9930 | −14.7640 | 135.6010 |

Between those rows, the 1.0×10¹⁷ electrons per cm³ of a net doping of 10¹⁷ have this σ/τ, in the same unit:

```
    0.2252     0.0529    -0.0633
    0.0529     0.1676    -0.0118
   -0.0633    -0.0118     0.1577
```

Dividing by ne²/mₑ = 0.2818, also in that unit, gives 1/m in 1/mₑ:

```
    0.799     0.188    -0.225
    0.188     0.595    -0.042
   -0.225    -0.042     0.560
```

Its principal masses are 0.99 along [2 1 −1], 1.8 along [−1 2 2] and 2.5 along (0.58, −0.41, 0.70). The conductivity mass of grains side by side is their harmonic mean, 1.54 mₑ. The Fermi level lies 0.160 eV from the edge, inside the gap, where one parabolic band of free electrons would hold 5.09×10¹⁶ per cm³. The density-of-states mass is therefore (1.00×10¹⁷/5.09×10¹⁶)^(2/3) = 1.57 mₑ.

With four different tenths of the k-points left out of the fit, though never the two at the edges, the conductivity mass is 1.529, 1.553, 1.482 and 1.535. Its largest change, 0.054 mₑ, is taken as the error from the sampling. BoltzTraP2's four fits and sums, for both carriers, took 7 s on 4 CPUs (AMD EPYC).

Hotter carriers reach further from the edge, where a band is no longer a parabola and other valleys begin:

| Carriers | T (K) | Lightest | Middle | Heaviest | Conductivity mass | Density-of-states mass |
| --- | --- | --- | --- | --- | --- | --- |
| holes | 300 | over 30 | over 30 | over 30 | over 30 | 19.0 |
| holes | 600 | over 30 | over 30 | over 30 | over 30 | 10.9 |
| holes | 900 | over 30 | over 30 | over 30 | over 30 | 7.60 |
| electrons | 300 | 0.986 | 1.85 | 2.52 | 1.54 | 1.57 |
| electrons | 600 | 1.66 | 2.64 | 3.99 | 2.43 | 2.06 |
| electrons | 900 | 2.37 | 3.04 | 5.94 | 3.27 | 2.33 |

### The undoped crystal

A band holds carriers as N = 2(m kT/2πħ²)^(3/2) levels at its edge would, with m the density-of-states mass above. Heat then excites nᵢ = √(N_c N_v) exp(−E_g/2kT) of each kind. The gap is 3.117 + 2.179 = 5.296 eV, with the correction from the dielectric-dependent hybrid of r²SCAN, and is kept at its value for atoms at rest. Hybrids differ in how much exact exchange they mix in, and so in the gap. In the calculation of this polymorph's optics, HSE06 widens it by 3.817 − 3.110 = 0.707 eV. That would multiply nᵢ at 300 K by exp((2.179 − 0.707) eV/2kT), which is about 2.3×10¹², and shows how uncertain nᵢ is.

| T (K) | N_c (per cm³) | N_v (per cm³) | E_g/2kT | nᵢ (per cm³) | Fermi level above the valence top (eV) |
| --- | --- | --- | --- | --- | --- |
| 300 | 4.93×10¹⁹ | 2.08×10²¹ | 102.43 | 1.05×10⁻²⁴ | 2.696 |
| 600 | 2.10×10²⁰ | 2.54×10²¹ | 51.21 | 0.0419 | 2.712 |
| 900 | 4.64×10²⁰ | 2.73×10²¹ | 34.14 | 1.67×10⁶ | 2.717 |

### The Hall effect

With one kind of carrier alone, a Hall measurement gives n/r in place of the carriers' density n. With one time between collisions, the factor r is 1 for a single parabolic band, and departs from it where bands are warped or where light and heavy carriers conduct together. The sums were taken on a mesh of 75×55×49. For each carrier, S is the sum of v²(−∂f/∂E) along an axis, in 1/mₑ, and A is that of the slopes times the band's curvature in the plane of two axes, in 1/mₑ². For a field along axis 3, r₃ = A₁₂/(S₁S₂), and likewise for the others. None is given where the carriers would have to move along an axis with a mass over 3, since they would hop. A time that changes with energy would raise r. The fit and these sums took 5 s on 16 CPUs (AMD EPYC).

For electrons, axes 1, 2 and 3 lie along [−2 −1 1], [−1 2 2] and (−0.58, 0.41, −0.70).

| T (K) | Per cm³ | S₁ | S₂ | S₃ | A₂₃ | A₁₃ | A₁₂ | r₁ | r₂ | r₃ |
| --- | --- | --- | --- | --- | --- | --- | --- | --- | --- | --- |
| 300 | 10¹⁷ | 1.015 | 0.5416 | 0.3974 | 0.1737 | 0.4064 | 0.5584 | 0.81 | 1.01 | 1.02 |
| 300 | 10¹⁹ | 1.004 | 0.5309 | 0.3953 | 0.1670 | 0.4000 | 0.5406 | 0.80 | 1.01 | 1.01 |
| 300 | 10²⁰ | 0.9086 | 0.4472 | 0.3735 | 0.1149 | 0.3402 | 0.3980 | 0.69 | 1.00 | 0.98 |
| 600 | 10¹⁷ | 0.5974 | 0.3475 | 0.2876 | 0.05014 | 0.1779 | 0.1834 | 0.52 | 1.04 | 0.89 |
| 600 | 10¹⁹ | 0.5928 | 0.3454 | 0.2864 | 0.04879 | 0.1753 | 0.1793 | 0.51 | 1.03 | 0.88 |
| 600 | 10²⁰ | 0.5541 | 0.3286 | 0.2761 | 0.03814 | 0.1544 | 0.1464 | 0.44 | 1.01 | 0.81 |
| 900 | 10¹⁷ | 0.4029 | 0.2890 | 0.2265 | 0.02043 | 0.09098 | 0.07930 | 0.35 | 1.00 | 0.69 |
| 900 | 10¹⁹ | 0.4010 | 0.2884 | 0.2259 | 0.02006 | 0.09006 | 0.07808 | 0.34 | 0.99 | 0.69 |
| 900 | 10²⁰ | 0.3842 | 0.2829 | 0.2208 | 0.01703 | 0.08211 | 0.06790 | 0.31 | 0.97 | 0.64 |

### Limits

A mass's error bar is its largest change when a tenth of the k-points is left out of the fit. That covers the sampling alone, and not the functional or the model. Spin–orbit coupling is left out of S6, though heavy elements make up much of a band edge in the run that relaxed the cell, so that side's mass is uncertain. No Boltzmann mobility is given for holes. The holes' conductivity mass is over 3 electron masses, so they would go only about an atomic spacing between collisions, and band transport doesn't describe them. No Boltzmann mobility is given for electrons. It would need the static permittivity and the elastic constants of this cell from DFT. Whether the crystal can be doped is a question for its defects.

## Thermoelectric transport in Mg5Zn8Sn5O4F28 (S6)

The bands are VASP's, in r²SCAN, with a Hubbard U where the polymorph has one.

The values are those of state S6, which stands for the polymorph. The bands, and any rates of scattering, are those of the calculation of the carriers.

### From the bands alone

The Seebeck coefficient S is the mean entropy that a carrier takes with it, over its charge. It depends on how the time between collisions changes with energy, and not on its size, so with few carriers, all of one kind, the bands nearly settle it. Rigid bands are filled to each doping. Two simple models show how much it hangs on the scattering: one time for all carriers, and a rate in proportion to the density of states, as sound waves give. σ/τ is the conductivity for each second of that one time. A mean S is tr(σS)/tr σ, in which each direction counts by its conductivity, so off-diagonal terms can put it outside the three entries shown. The second model's rate can turn the sign of S, which is that model's doing and no prediction. Where heat excites about as many carriers as the doping gives, electrons and holes cancel in S, which then hangs on the gap and on the ratio of their times.

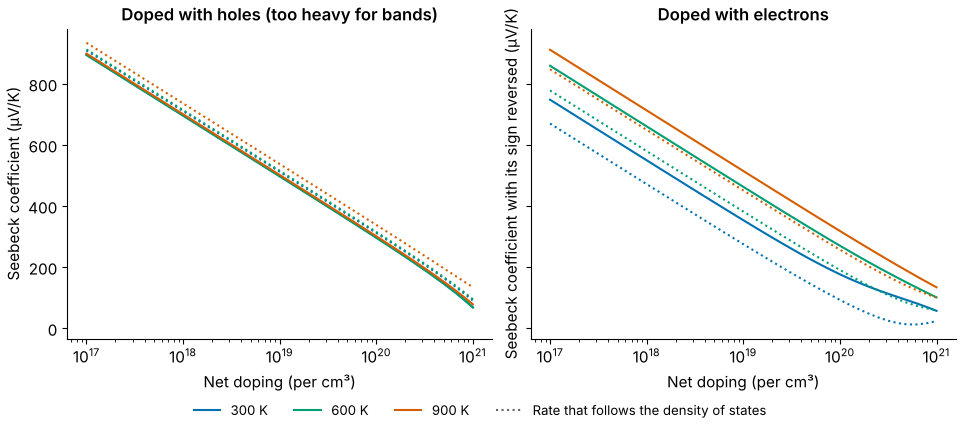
The Seebeck coefficient of Mg5Zn8Sn5O4F28 (S6) from its bands alone, for grains side by side. Solid lines give every carrier the same time between collisions, and dotted ones a rate of scattering in proportion to the density of states. Where the carriers are too heavy for bands, the values are only formal.

With holes, which are too heavy for band transport, so that these are formal values, BoltzTraP2's sums give the following, with S in μV/K:

| T (K) | Net doping per cm³ | Fermi level into the band (eV) | S xx | S yy | S zz | Mean S | Mean S in the second model | σ/τ (S/(m s)) |
| --- | --- | --- | --- | --- | --- | --- | --- | --- |
| 300 | 10¹⁷ | −0.257 | +895 | +893 | +896 | +895 | +909 | 1.55×10¹³ |
| 300 | 3×10¹⁷ | −0.229 | +800 | +798 | +801 | +800 | +815 | 4.66×10¹³ |
| 300 | 10¹⁸ | −0.197 | +696 | +695 | +697 | +697 | +711 | 1.55×10¹⁴ |
| 300 | 3×10¹⁸ | −0.169 | +602 | +600 | +603 | +602 | +616 | 4.66×10¹⁴ |
| 300 | 10¹⁹ | −0.138 | +498 | +496 | +499 | +498 | +512 | 1.55×10¹⁵ |
| 300 | 3×10¹⁹ | −0.109 | +402 | +401 | +403 | +403 | +417 | 4.62×10¹⁵ |
| 300 | 10²⁰ | −0.078 | +297 | +295 | +298 | +297 | +312 | 1.51×10¹⁶ |
| 300 | 3×10²⁰ | −0.047 | +196 | +194 | +197 | +197 | +213 | 4.24×10¹⁶ |
| 300 | 10²¹ | −0.009 | +68 | +67 | +70 | +69 | +91 | 1.08×10¹⁷ |
| 600 | 10¹⁷ | −0.524 | +894 | +893 | +895 | +894 | +913 | 7.96×10¹² |
| 600 | 3×10¹⁷ | −0.468 | +799 | +798 | +800 | +800 | +818 | 2.39×10¹³ |
| 600 | 10¹⁸ | −0.405 | +695 | +695 | +696 | +696 | +714 | 7.96×10¹³ |
| 600 | 3×10¹⁸ | −0.349 | +601 | +600 | +602 | +601 | +619 | 2.39×10¹⁴ |
| 600 | 10¹⁹ | −0.286 | +497 | +496 | +498 | +497 | +516 | 7.93×10¹⁴ |
| 600 | 3×10¹⁹ | −0.229 | +402 | +401 | +402 | +402 | +420 | 2.37×10¹⁵ |
| 600 | 10²⁰ | −0.166 | +296 | +295 | +297 | +296 | +315 | 7.71×10¹⁵ |
| 600 | 3×10²⁰ | −0.105 | +195 | +194 | +196 | +196 | +216 | 2.17×10¹⁶ |
| 600 | 10²¹ | −0.028 | +67 | +67 | +69 | +68 | +95 | 5.50×10¹⁶ |
| 900 | 10¹⁷ | −0.792 | +897 | +893 | +903 | +899 | +934 | 5.38×10¹² |
| 900 | 3×10¹⁷ | −0.707 | +802 | +798 | +809 | +804 | +840 | 1.61×10¹³ |
| 900 | 10¹⁸ | −0.614 | +699 | +695 | +705 | +701 | +736 | 5.38×10¹³ |
| 900 | 3×10¹⁸ | −0.528 | +604 | +600 | +610 | +606 | +641 | 1.61×10¹⁴ |
| 900 | 10¹⁹ | −0.435 | +500 | +496 | +506 | +502 | +538 | 5.36×10¹⁴ |
| 900 | 3×10¹⁹ | −0.349 | +405 | +401 | +411 | +407 | +443 | 1.60×10¹⁵ |
| 900 | 10²⁰ | −0.254 | +299 | +295 | +306 | +301 | +338 | 5.22×10¹⁵ |
| 900 | 3×10²⁰ | −0.163 | +199 | +195 | +207 | +202 | +242 | 1.47×10¹⁶ |
| 900 | 10²¹ | −0.048 | +74 | +67 | +87 | +78 | +134 | 3.73×10¹⁶ |

With four different tenths of the k-points left out of the fit, the mean S at 300 K and 10¹⁹ holes per cm³ is +498.0, +497.8, +497.9 and +497.9.

With electrons, BoltzTraP2's sums give the following, with S in μV/K:

| T (K) | Net doping per cm³ | Fermi level into the band (eV) | S xx | S yy | S zz | Mean S | Mean S in the second model | σ/τ (S/(m s)) |
| --- | --- | --- | --- | --- | --- | --- | --- | --- |
| 300 | 10¹⁷ | −0.160 | −757 | −731 | −760 | −748 | −670 | 1.84×10¹⁵ |
| 300 | 3×10¹⁷ | −0.132 | −662 | −637 | −665 | −653 | −575 | 5.50×10¹⁵ |
| 300 | 10¹⁸ | −0.101 | −559 | −533 | −562 | −550 | −472 | 1.83×10¹⁶ |
| 300 | 3×10¹⁸ | −0.072 | −465 | −439 | −468 | −456 | −378 | 5.49×10¹⁶ |
| 300 | 10¹⁹ | −0.040 | −363 | −336 | −367 | −354 | −275 | 1.81×10¹⁷ |
| 300 | 3×10¹⁹ | −0.008 | −272 | −245 | −280 | −264 | −185 | 5.30×10¹⁷ |
| 300 | 10²⁰ | +0.032 | −182 | −154 | −201 | −177 | −93 | 1.62×10¹⁸ |
| 300 | 3×10²⁰ | +0.077 | −113 | −85 | −154 | −115 | −27 | 3.99×10¹⁸ |
| 300 | 10²¹ | +0.142 | −43 | −25 | −82 | −57 | −24 | 8.99×10¹⁸ |
| 600 | 10¹⁷ | −0.395 | −850 | −835 | −894 | −859 | −778 | 1.16×10¹⁵ |
| 600 | 3×10¹⁷ | −0.339 | −755 | −740 | −799 | −765 | −684 | 3.47×10¹⁵ |
| 600 | 10¹⁸ | −0.276 | −652 | −637 | −696 | −661 | −580 | 1.16×10¹⁶ |
| 600 | 3×10¹⁸ | −0.219 | −557 | −542 | −601 | −566 | −485 | 3.47×10¹⁶ |
| 600 | 10¹⁹ | −0.157 | −454 | −439 | −498 | −463 | −382 | 1.15×10¹⁷ |
| 600 | 3×10¹⁹ | −0.099 | −360 | −345 | −405 | −370 | −289 | 3.41×10¹⁷ |
| 600 | 10²⁰ | −0.033 | −259 | −246 | −305 | −270 | −191 | 1.09×10¹⁸ |
| 600 | 3×10²⁰ | +0.034 | −169 | −163 | −218 | −185 | −112 | 2.94×10¹⁸ |
| 600 | 10²¹ | +0.126 | −73 | −92 | −123 | −101 | −59 | 7.57×10¹⁸ |
| 900 | 10¹⁷ | −0.655 | −889 | −898 | −940 | −911 | −848 | 8.63×10¹⁴ |
| 900 | 3×10¹⁷ | −0.569 | −795 | −803 | −845 | −817 | −753 | 2.59×10¹⁵ |
| 900 | 10¹⁸ | −0.476 | −691 | −699 | −741 | −713 | −649 | 8.62×10¹⁵ |
| 900 | 3×10¹⁸ | −0.391 | −596 | −605 | −646 | −618 | −555 | 2.59×10¹⁶ |
| 900 | 10¹⁹ | −0.297 | −492 | −501 | −543 | −515 | −451 | 8.60×10¹⁶ |
| 900 | 3×10¹⁹ | −0.211 | −398 | −407 | −448 | −421 | −358 | 2.56×10¹⁷ |
| 900 | 10²⁰ | −0.115 | −295 | −306 | −346 | −318 | −257 | 8.34×10¹⁷ |
| 900 | 3×10²⁰ | −0.022 | −201 | −218 | −253 | −228 | −172 | 2.35×10¹⁸ |
| 900 | 10²¹ | +0.099 | −99 | −135 | −152 | −134 | −100 | 6.59×10¹⁸ |

With four different tenths of the k-points left out of the fit, the mean S at 300 K and 10¹⁹ electrons per cm³ is −353.0, −352.9, −348.4 and −354.1.

### Limits

The error bar on a Seebeck coefficient from the bands alone is its largest change when a tenth of the k-points is left out of the fit. That covers the sampling alone, and not the functional or the model. Spin–orbit coupling is left out of S6, though heavy elements make up much of a band edge in the run that relaxed the cell, so that side's mass is uncertain. No power factor is given for holes. The holes' conductivity mass is over 3 electron masses, so they would go only about an atomic spacing between collisions, and band transport doesn't describe them. No power factor is given for electrons. It would need the static permittivity and the elastic constants of this cell from DFT. The holes are so heavy that they may hop, and the Seebeck coefficient of a band then doesn't apply. The bands are taken as rigid, and as they are at 0 K. Whether the crystal can be doped so far, or survives these temperatures, isn't decided here.
